# Simulated properties of K3CrB2O6, polymorph S4

The nominal charges in K3CrB2O6 are K +1, Cr +3, B +3 and O -2. A structure search gave the polymorphs and their orderings their names. “The learned potential” is the interatomic potential of that search. Our DFT code, like VASP, is a plane-wave DFT code. r²SCAN+EpsX is a hybrid whose share of exact exchange is set by the crystal's calculated ε∞. These logs supplement a report on the compound, whose other calculations supply the inputs that aren't derived here.

S4, an ordered state, as relaxed in r²SCAN+rVV10 with no U, in fractional coordinates:
C2; a 6.118, b 12.563, c 8.873, α 90.0, β 106.0, γ 90.0
K 2b 0.000 0.358 0.500
K 4c 0.402 0.187 0.647
K 4c 0.221 0.469 0.839
K 2a 0.500 0.237 0.000
Cr 2b 0.000 0.012 0.500
Cr 2a 0.000 0.279 0.000
B 4c 0.931 0.180 0.758
B 4c 0.678 0.422 0.744
O 4c 0.459 0.400 0.651
O 4c 0.793 0.490 0.667
O 4c 0.879 0.127 0.619
O 4c 0.762 0.386 0.893
O 4c 0.102 0.256 0.803
O 4c 0.808 0.169 0.866
K has 5 to 8 O at 2.56–3.25 Å (uncounted ones from 3.11); Cr has 6 O at 1.98–2.05 Å; B has 3 O at 1.36–1.39 Å.
By those neighbours, the K polyhedra share corners, edges and faces with one another and form a three-dimensional network; no two Cr share an anion; no two B share an anion. All the bonds between cations and anions together form a three-dimensional network.

A calculation below may use another cell or other axes, or relax the structure again.

## Magnetism of K3CrB2O6, polymorph S4

These runs look for the magnetic ground state. They fix a Hubbard U, try several fillings of the open shells, and go on to compare spin orders where there are any to compare.

Starting structure, polymorph S4, as r²SCAN+rVV10 relaxed it
atoms  volume (Å³ an atom)
24     13.660

Our DFT code, linear response in r²SCAN+U, polymorph S4, in a first state, with U in = Cr 4.0 eV, cell repeated 2×1×1
Crystal: 48 atoms, lattice volume = 655.694 Å³
Cr (atom 22 and its equivalents): n₀ = 4.1698, χ₀ = -0.2127 eV⁻¹, χ = -0.1199 eV⁻¹, U = 3.637 eV
Cr (atom 23 and its equivalents): n₀ = 4.1947, χ₀ = -0.2123 eV⁻¹, χ = -0.1187 eV⁻¹, U = 3.716 eV

Our DFT code, linear response in r²SCAN+U, polymorph S4, in the lowest state of the search below, with U in = Cr 3.68 eV, cell repeated 2×1×1
Crystal: 48 atoms, lattice volume = 655.694 Å³
Cr (atom 22 and its equivalents): n₀ = 4.1789, χ₀ = -0.2148 eV⁻¹, χ = -0.1207 eV⁻¹, U = 3.631 eV
Cr (atom 23 and its equivalents): n₀ = 4.2038, χ₀ = -0.2144 eV⁻¹, χ = -0.1194 eV⁻¹, U = 3.711 eV

U by element, polymorph S4. The U used comes from the state before the last search, as the mean over that element's sites, and the last column is how far it moves when recalculated in that search's lowest state
element  U used (eV)  from             change (eV)
Cr       3.68         linear response  -0.01

Occupation-matrix control in r²SCAN+U, polymorph S4, Cr with 3 electrons: 12 of 12 starts converged (the shell has 10 high-spin fillings), and the lowest 10 are listed
start                  above lowest (eV an ion)  gap (eV)  moments (μB)
↑ xz yz xy, ↓ none     0.0000                    4.42      Cr +2.53,+2.51
↑ z2 yz xy, ↓ none     0.0000                    4.43      Cr +2.53,+2.51
↑ z2 xz xy, ↓ none     0.0000                    4.43      Cr +2.53,+2.51
↑ xz x2-y2 xy, ↓ none  0.0000                    4.43      Cr +2.53,+2.51
↑ yz x2-y2 xy, ↓ none  0.0000                    4.43      Cr +2.53,+2.51
↑ z2 xz yz, ↓ none     0.0000                    4.42      Cr +2.53,+2.51
↑ z2 x2-y2 xy, ↓ none  0.0000                    4.43      Cr +2.53,+2.51
↑ z2 yz x2-y2, ↓ none  0.8925                    1.35      Cr +2.47,+2.51
↑ z2 xz x2-y2, ↓ none  0.8926                    1.35      Cr +2.47,+2.51
↑ xz xy, ↓ xy          1.2578                    3.91      Cr +0.84,+0.84

Our DFT code, U-ramping in r²SCAN+U, polymorph S4 (some columns)
ramp step   1: up U = 0.0000 eV  F+E_penalty+E_count = -23494.59709878 eV  (n_scf = 19, accepted)
ramp step   2: up U = 0.2500 eV  F+E_penalty+E_count = -23494.33017152 eV  (n_scf = 10, accepted)
ramp step   3: up U = 0.5000 eV  F+E_penalty+E_count = -23494.06477131 eV  (n_scf = 10, accepted)
ramp step   4: up U = 1.0000 eV  F+E_penalty+E_count = -23493.53848852 eV  (n_scf = 11, accepted)
ramp step   5: up U = 1.5000 eV  F+E_penalty+E_count = -23493.01813446 eV  (n_scf = 11, accepted)
ramp step   6: up U = 2.2500 eV  F+E_penalty+E_count = -23492.24850287 eV  (n_scf = 12, accepted)
ramp step   7: up U = 3.0000 eV  F+E_penalty+E_count = -23491.49169722 eV  (n_scf = 12, accepted)
ramp step   8: up U = 3.6800 eV  F+E_penalty+E_count = -23490.81640987 eV  (n_scf = 12, accepted)

The routes to the ground state at that U, polymorph S4. Each is named for its start, which the run is free to leave. The fillings tried have the nominal charge's count of electrons, or one within an electron of it. Where none of them beat the state that the search began with, an element's lowest filling is that state's
route                          E (eV)        gap (eV)  moments (μB)
lowest of all                  -23490.81641  4.427     Cr +2.53,+2.51
each element's lowest filling  -23490.81641  4.431     Cr +2.53,+2.51
Our code's search              -23490.81641  4.427     Cr +2.53,+2.51
U-ramping                      -23490.81641  4.427     Cr +2.53,+2.51

Unlike fillings after relaxation of the cell and atoms in r²SCAN+U+D4, polymorph S4. The spin orders are calculated on filling 1
state      atoms  volume (Å³ an atom)  space group  E (eV)        gap (eV)  moments (μB)
filling 1  24     13.841               C2           -23492.08333  4.316     Cr +2.55,+2.52
filling 2  24     13.809               C2           -23489.56007  3.911     Cr +0.84,+0.84

The same in HSE06+D4, polymorph S4
state      E (eV)        gap (eV)  moments (μB)
filling 1  -23442.15763  5.193     Cr +2.52,+2.50
filling 2  -23439.92329  4.174     Cr +0.84,+0.84

The primitive cell to which the supercells and wavevectors below refer, and its spins, polymorph S4
a =  -6.1522   0.0024   0.0124  (Å; length 6.152)
b =  -3.0785   6.3071   0.0058  (Å; length 7.018)
c =   2.4322  -0.0004  -8.5674  (Å; length 8.906)
element  fractional position   moment (μB)
Cr       0.9885 0.0232 0.5001  +2.54
Cr       0.7209 0.5580 0.0004  +2.52

Collinear spin orders in r²SCAN+U, polymorph S4: the lowest 14 of 17, each against parallel spins in its own supercell (rows of the matrix on the primitive cell)
supercell    spins     above parallel (meV a primitive cell)  gap (eV)
101/010/004  uuuuduud  0.492                                  4.32
101/010/002  uddu      0.982                                  4.35
110/020/001  uudd      1.258                                  4.36
102/011/003  uuuddd    1.503                                  4.34
100/020/001  uddu      2.024                                  4.35
102/010/003  ududdu    2.156                                  4.37
102/010/003  uuduud    2.171                                  4.35
100/011/002  uudd      2.268                                  4.35
102/010/003  uuuddd    2.321                                  4.37
102/010/003  uuuudd    2.337                                  4.35
100/020/001  uudd      2.537                                  4.41
100/030/001  ududdu    2.855                                  4.35
102/011/003  uuduud    2.993                                  4.36
100/030/001  uududd    3.196                                  4.41

The order that is called the lowest from here on, polymorph S4
uu in 100/010/001

Heisenberg fit, E = −Σ J s·s′ over pairs of unit spins within 8.82 Å, polymorph S4: 17 orders, rms energy 2.559 meV, rms miss of an order that is left out 0.011 meV
pair   distance (Å)  pairs a cell  J (meV)  error (meV)
Cr–Cr  5.51–5.51     2             0.629    0.002
Cr–Cr  5.58–5.59     2             0.498    0.002
Cr–Cr  6.15–6.15     2             -0.007   0.001
Cr–Cr  6.74–6.74     2             0.000    0.001
Cr–Cr  7.01–7.02     4             0.002    0.001
Cr–Cr  7.35–7.35     2             0.002    0.002

Our DFT code, HSE06, polymorph S4, the lowest order, run in supercell 101/010/004
Crystal: 96 atoms, lattice volume = 1328.740 Å³
Magnetization: 24.0000 μB (344.0000 up, 320.0000 down)
Absolute magnetization: 26.3091 μB (∫|ρ↑−ρ↓|, with the PAW one-centre terms)
E sigma→0 (E₀):  -93757.607349 eV

Our DFT code, HSE06, polymorph S4, a rival (uuuuduud in 101/010/004), run in supercell 101/010/004
Crystal: 96 atoms, lattice volume = 1328.740 Å³
Magnetization: 12.0000 μB (338.0000 up, 326.0000 down)
Absolute magnetization: 26.3015 μB (∫|ρ↑−ρ↓|, with the PAW one-centre terms)
E sigma→0 (E₀):  -93757.606048 eV

That rival above the lowest order, polymorph S4. It is the closest among the orders that fit one supercell with the lowest, kept their moments before the hybrid and differ from it in the fitted pairs' alignments. The hybrid's difference is rounded to a hundredth of a meV
functional  meV a primitive cell
r²SCAN+U    0.492
HSE06       0.330

Classical Monte Carlo on the fitted couplings, without anisotropy, polymorph S4. The order parameter m is the root of the spins' share in their strongest wavevector, and the other columns are the largest cell's. χ is from the net moment's mean square with nothing subtracted, so in a cell with a net moment it grows with the cell
T (K)  m, 384 spins  m, 1200 spins  m, 4480 spins  C (k_B a spin)  χ (μB/T a spin)  net moment / saturation  wavevector
1.7    0.891         0.885          0.880          1.12            2.94e+03         0.880                    0 0 0
2.1    0.861         0.854          0.850          1.08            2.21e+03         0.850                    0 0 0
2.79   0.808         0.798          0.791          1.14            1.45e+03         0.791                    0 0 0
3.7    0.725         0.712          0.698          1.46            848              0.698                    0 0 0
4.91   0.553         0.531          0.505          2.04            336              0.505                    0 0 0
6.07   0.274         0.183          0.113          1.08            6.6              0.072                    0.062 0 0
8.05   0.188         0.122          0.070          0.46            0.882            0.031                    0.125 0.071 0
10     0.171         0.106          0.060          0.26            0.463            0.025                    0.062 0 0

Peaks in that Monte Carlo, polymorph S4
spins  peak of m's variance (K)  maximum of smoothed C (K)  its height (k_B a spin)
384    5.58                      5.27                       2.00
1200   5.58                      5.27                       1.95
4480   5.56                      5.27                       2.34
peak of m's variance for 8 sets of couplings drawn from the fit's errors, each cooled through half as many temperatures, 384 spins (K): 5.53, 5.52, 5.54, 5.53, 5.55, 5.53, 5.57, 5.53
their standard deviation (K): 0.02
m at the lowest temperature (0.176 K), from the smallest cell to the largest: 0.989, 0.989, 0.989
the largest cell's strongest wavevector at the 51 temperatures below the peak: 0 0 0 at 51
its highest m there: 0.989

The lowest order after its own relaxation in r²SCAN+U+D4, polymorph S4
state         atoms  volume (Å³ an atom)  space group  E (eV)        gap (eV)  moments (μB)
lowest order  24     13.841               C2           -23492.08333  4.316     Cr +2.55,+2.52



Our DFT code, the lowest of the runs with spin–orbit coupling, polymorph S4. Fully relativistic potentials give this energy a zero of its own.
r²SCAN+U gives a shell that isn't half full too little orbital moment, in an f shell by several times, so its orbital and total moments here are unreliable
Magnetization: |M| = 5.9982 μB,  M = (+5.9608, +0.0120, -0.6694) μB
E sigma→0 (E₀):  -23485.458382 eV
--- Hubbard shell moments (per corrected site; Tr N in electrons; μ in μ_B) ---
  shell 0 (Cr): Tr N=4.1702  μ_S=(+2.9325, +0.0059, -0.3293)  μ_L=(-0.0281, -0.0001, +0.0018)  μ=(+2.9043, +0.0058, -0.3275)
  shell 1 (Cr): Tr N=4.1956  μ_S=(+2.9298, +0.0059, -0.3290)  μ_L=(-0.0271, -0.0001, +0.0038)  μ=(+2.9027, +0.0058, -0.3252)

Our DFT code, high-frequency dielectric tensor by linear response in HSE06, polymorph S4, and the hybrid's share of exact exchange
  2.516    0.001    0.044
  0.001    2.563   -0.001
  0.044   -0.001    2.907
3 / trace = 3 / 7.986 = 0.376

On the structure relaxed in r2SCAN+EpsX+D4, polymorph S4 (24 atoms, C2, 13.498 Å³ an atom). The gaps are between the points of a coarse k-mesh, and so are upper limits
method and order              E (eV)        gap (eV)  net moment (μB)  moments (μB)
r2SCAN+EpsX+D4, lowest order  -23484.99463  7.995     6.0              Cr +2.52,+2.50
HSE06+D4, lowest order        -23442.15109  5.309     6.0              Cr +2.48,+2.46

The lowest order's own cell after that relaxation, and its moments over 0.3 μB, polymorph S4
a =  -6.1346   0.0006  -0.0083  (Å; length 6.135)
b =  -3.0680   6.2704  -0.0043  (Å; length 6.981)
c =   2.3967  -0.0001  -8.4186  (Å; length 8.753)
element  fractional position   moment (μB)
Cr       0.9896 0.0209 0.5002  +2.52
Cr       0.7211 0.5578 0.0004  +2.50

### Limits

An order is the lowest only among the collinear ones that were tried, and on the one state of the open shells that they started from. Any temperature is for classical spins with fitted couplings. For an open f shell that isn't half filled, those leave out the shell's large anisotropy, and the temperature is no prediction.

## Charges and bonding of K3CrB2O6 in polymorph S4

It is one ordered structure, in space group C2.

Bader's analysis divides space at the surfaces across which the electron density has no gradient, so that each nucleus has a basin. The basins were found in the density of all electrons, rebuilt from the projector-augmented waves, with the weights of Yu and Trinkle in critic2. The smooth valence density was then added up in them, since a grid can't resolve the cusps at the nuclei.

The cell has 24 atoms, and these vectors in Å, which fix the axes x, y and z and all fractional coordinates: a₁ = (-6.1184, 0.0000, 0.0141); a₂ = (-3.0592, 6.2816, 0.0070); a₃ = (2.4212, 0.0000, -8.5359). The density is that of r²SCAN+rVV10 in VASP at 600 eV, on a 5×4×3 mesh of k-points, and is tabulated on a grid of 90×100×128 points. A Hubbard U − J of 2.2 eV on the d shell of Cr is added, as calculated in VASP for this composition, chosen within the range tried to match HSE06's moment, and the structure is kept as it was relaxed, without a U and with the relaxation's own spins. The spins are in the lowest collinear order that was found for a cell of 24 atoms, with all parallel.

```
       N       E                     dE             d eps       ncg     rms          rms(c)
DAV:   1     0.382777863629E+04    0.38278E+04   -0.75443E+04 14048   0.187E+03
DAV:   2     0.521201557863E+03   -0.33066E+04   -0.31891E+04 22404   0.102E+03
DAV:   3    -0.216761720814E+03   -0.73796E+03   -0.70014E+03 25880   0.477E+02
DAV:   4    -0.321807082144E+03   -0.10505E+03   -0.10261E+03 25920   0.188E+02
DAV:   5    -0.332077728911E+03   -0.10271E+02   -0.99540E+01 25920   0.736E+01
DAV:   6    -0.333695777665E+03   -0.16180E+01   -0.15463E+01 25904   0.234E+01    0.532E+01
DAV:   7    -0.235164209888E+03    0.98532E+02   -0.17009E+02 24360   0.836E+01    0.239E+01
DAV:   8    -0.236239247526E+03   -0.10750E+01   -0.17747E+01 24840   0.338E+01    0.179E+01
DAV:   9    -0.235373752598E+03    0.86549E+00   -0.76843E+00 24368   0.191E+01    0.114E+01
DAV:  10    -0.235328048190E+03    0.45704E-01   -0.26333E+00 24448   0.108E+01    0.592E+00
DAV:  11    -0.235421569277E+03   -0.93521E-01   -0.37154E-01 24872   0.493E+00    0.180E+00
DAV:  12    -0.235437256458E+03   -0.15687E-01   -0.95005E-02 23776   0.390E+00    0.940E-01
DAV:  13    -0.235442145504E+03   -0.48890E-02   -0.17846E-02 24848   0.128E+00    0.683E-01
DAV:  14    -0.235446380474E+03   -0.42350E-02   -0.62492E-03 23464   0.733E-01    0.265E-01
DAV:  15    -0.235447482176E+03   -0.11017E-02   -0.15156E-03 24136   0.417E-01    0.724E-02
DAV:  16    -0.235447526782E+03   -0.44606E-04   -0.23215E-04 23560   0.164E-01    0.495E-02
DAV:  17    -0.235447575842E+03   -0.49060E-04   -0.76406E-05 20640   0.809E-02    0.292E-02
DAV:  18    -0.235447604565E+03   -0.28723E-04   -0.44285E-05 17120   0.411E-02    0.104E-02
DAV:  19    -0.235447603272E+03    0.12925E-05   -0.52251E-06 11520   0.418E-02
   1 F= -.23544760E+03 E0= -.23544760E+03  d E =-.662078E-22  mag=     6.0000
```

This is critic2's table, with the atoms in order of atomic number. Volumes are in bohr³, each of 0.14818 Å³. The last column has the valence electrons in each basin, and the columns cp, ncp and mult, which label the sites, aren't used. Nor are Pop and Lap, the sums of the whole density and its Laplacian, which the cusps spoil.

```
* Integrated atomic properties
# Integrable properties 1 to 4
# Id   cp   ncp   Name  Z   mult     Volume            Pop             Lap          electrons
  1    1    1      B    5   --   1.27387812E+01  2.67671860E+00  1.14402247E-01  6.44939183E-01
  2    2    2      B    5   --   1.21321370E+01  2.63019252E+00  5.92503406E-02  6.37253083E-01
  3    3    2      B    5   --   1.22485983E+01  2.63397143E+00  1.07971891E-01  6.40415928E-01
  4    4    1      B    5   --   1.28949418E+01  2.64594107E+00  2.97787277E-01  6.48035306E-01
  5    5    3      O    8   --   1.05699200E+02  9.51538594E+00 -1.60358598E-01  7.50945187E+00
  6    6    4      O    8   --   1.11762085E+02  9.49210204E+00 -2.03445667E-01  7.52008770E+00
  7    7    5      O    8   --   1.13097767E+02  9.54179767E+00 -1.25923717E+00  7.55976110E+00
  8    8    6      O    8   --   1.12856880E+02  9.55163639E+00  1.99412003E-01  7.54925938E+00
  9    9    7      O    8   --   1.03271839E+02  9.54158153E+00 -2.53272143E+00  7.52154843E+00
  10   10   8      O    8   --   1.04892646E+02  9.58550392E+00  1.59122163E+00  7.50284703E+00
  11   11   8      O    8   --   1.04922262E+02  9.49997574E+00  1.82455414E+00  7.50276988E+00
  12   12   7      O    8   --   1.03294252E+02  9.52488234E+00 -4.09978076E+00  7.52107428E+00
  13   13   6      O    8   --   1.12652168E+02  9.55420462E+00 -1.55218979E+00  7.54707761E+00
  14   14   5      O    8   --   1.12866045E+02  9.54925427E+00  2.06745227E-01  7.55757806E+00
  15   15   4      O    8   --   1.11705882E+02  9.50630905E+00 -2.26449052E-01  7.51931560E+00
  16   16   3      O    8   --   1.05835096E+02  9.51546779E+00 -2.96706914E-01  7.50959015E+00
  17   17   9      K    19  --   1.27000555E+02  1.78943347E+01 -2.50099128E-01  8.13570172E+00
  18   18   10     K    19  --   1.22016103E+02  1.79098582E+01  7.58288192E-01  8.15291239E+00
  19   19   11     K    19  --   1.27337633E+02  1.80049411E+01  4.98822012E-01  8.15313748E+00
  20   20   12     K    19  --   1.26340497E+02  1.85682649E+01  2.67645293E+00  8.15495298E+00
  21   21   11     K    19  --   1.27473387E+02  1.76085144E+01  1.01993106E+00  8.15343028E+00
  22   22   10     K    19  --   1.22049925E+02  1.77347753E+01  6.04962961E-02  8.15298352E+00
  23   23   13     Cr   24  --   5.43782794E+01  2.28576017E+01  1.71939491E-01  1.20950078E+01
  24   24   14     Cr   24  --   5.29521685E+01  2.40238330E+01  9.93713774E-01  1.21108699E+01
------------------------------------------------------------------------------------------------
  Sum                            2.21241913E+03  2.79567048E+02 -2.27166064E-11  1.66000001E+02
```

critic2 took 3.9 s, reading the grids included, with 16 threads (AMD EPYC).

The basins hold 166.000 of the cell's 166 valence electrons, and fill 327.85 of its 327.85 Å³. An atom's charge is the valence count that the calculation gives it, less the electrons N in its basin. Its radius is that of a sphere of the basin's volume.

The moments are sums of VASP's spin density in soft-edged spheres round the atoms, as large as can be without overlapping (radii Cr 0.90 Å). They miss the spin between the spheres, so they can lie below VASP's projected moments.

| Site | Atoms | Fractional position | Valence | N | Charge (e) | Volume (Å³) | Radius (Å) | Moment in a sphere (μB) |
| --- | --- | --- | --- | --- | --- | --- | --- | --- |
| K1 | 1 | 0.642 0.717 0.500 | 9 | 8.136 | +0.864 | 18.82 | 1.65 | 0.00 |
| K2 | 2 | 0.410 0.375 0.353 | 9 | 8.153 | +0.847 | 18.08 | 1.63 | 0.00, 0.00 |
| K3 | 2 | 0.310 0.938 0.161 | 9 | 8.153 | +0.847 | 18.88 | 1.65 | 0.00, 0.00 |
| K4 | 1 | 0.263 0.473 0.000 | 9 | 8.155 | +0.845 | 18.72 | 1.65 | 0.00 |
| Cr1 | 1 | 0.988 0.023 0.500 | 14 | 12.095 | +1.905 | 8.06 | 1.24 | +2.49 |
| Cr2 | 1 | 0.721 0.558 0.000 | 14 | 12.111 | +1.889 | 7.85 | 1.23 | +2.49 |
| B1 | 2 | 0.889 0.360 0.242 | 3 | 0.646 | +2.354 | 1.90 | 0.77 | 0.00, 0.00 |
| B2 | 2 | 0.900 0.844 0.256 | 3 | 0.639 | +2.361 | 1.81 | 0.76 | 0.00, 0.00 |
| O1 | 2 | 0.141 0.800 0.349 | 6 | 7.510 | -1.510 | 15.67 | 1.55 | -0.01, -0.01 |
| O2 | 2 | 0.717 0.980 0.333 | 6 | 7.520 | -1.520 | 16.56 | 1.58 | 0.00, 0.00 |
| O3 | 2 | 0.994 0.253 0.381 | 6 | 7.559 | -1.559 | 16.74 | 1.59 | +0.01, +0.01 |
| O4 | 2 | 0.852 0.772 0.107 | 6 | 7.548 | -1.548 | 16.71 | 1.59 | +0.01, +0.01 |
| O5 | 2 | 0.642 0.513 0.197 | 6 | 7.521 | -1.521 | 15.30 | 1.54 | 0.00, 0.00 |
| O6 | 2 | 0.024 0.338 0.134 | 6 | 7.503 | -1.503 | 15.55 | 1.55 | -0.01, -0.01 |

For an error bar the charges were found again in r²SCAN+U with lighter settings: 500 eV, a 2×2×1 mesh, a grid of 72×90×108 points and no rVV10.

```
* Integrated atomic properties
# Integrable properties 1 to 4
# Id   cp   ncp   Name  Z   mult     Volume            Pop             Lap          electrons
  1    1    1      B    5   --   1.28755936E+01  2.65232228E+00 -4.27653172E-01  6.55295314E-01
  2    2    2      B    5   --   1.21687660E+01  2.64701958E+00 -4.08510545E-02  6.45743623E-01
  3    3    2      B    5   --   1.24548965E+01  2.64191923E+00 -1.38102746E-02  6.53281362E-01
  4    4    1      B    5   --   1.32761810E+01  2.65568533E+00 -5.86032879E-01  6.63106120E-01
  5    5    3      O    8   --   1.05485736E+02  9.52577011E+00  2.85466967E-02  7.50549186E+00
  6    6    4      O    8   --   1.11765285E+02  9.55709663E+00  2.78729589E-01  7.51608025E+00
  7    7    5      O    8   --   1.13287320E+02  9.52776914E+00 -4.96159649E-01  7.55795019E+00
  8    8    6      O    8   --   1.12836635E+02  9.47206584E+00 -7.48937017E-01  7.54759362E+00
  9    9    7      O    8   --   1.02961722E+02  9.56411448E+00 -3.43004617E+00  7.51669572E+00
  10   10   8      O    8   --   1.04814085E+02  9.43352267E+00  1.41518852E+00  7.49836224E+00
  11   11   8      O    8   --   1.04864790E+02  9.44230784E+00  1.04230183E+00  7.49782618E+00
  12   12   7      O    8   --   1.03059888E+02  9.62144841E+00 -2.83334930E+00  7.51583043E+00
  13   13   6      O    8   --   1.12263673E+02  9.47902508E+00  5.25354289E+00  7.54211519E+00
  14   14   5      O    8   --   1.12697726E+02  9.66864202E+00  3.60038338E-01  7.55255541E+00
  15   15   4      O    8   --   1.11642867E+02  9.68251708E+00  1.61061605E-01  7.51429143E+00
  16   16   3      O    8   --   1.05867391E+02  9.53625528E+00  7.72245150E-02  7.50591594E+00
  17   17   9      K    19  --   1.26896226E+02  1.80389934E+01 -3.61790885E-01  8.13406342E+00
  18   18   10     K    19  --   1.22054923E+02  1.76416514E+01 -6.66849335E-01  8.15233925E+00
  19   19   11     K    19  --   1.27468206E+02  1.73054178E+01  1.84711586E-01  8.15244340E+00
  20   20   12     K    19  --   1.26194771E+02  1.82434407E+01 -2.12090013E+01  8.15401136E+00
  21   21   11     K    19  --   1.27822962E+02  1.73296926E+01 -2.68282166E-01  8.15324942E+00
  22   22   10     K    19  --   1.22112210E+02  1.76370049E+01  5.38401124E-01  8.15259607E+00
  23   23   13     Cr   24  --   5.45468009E+01  2.57054591E+01  1.14477313E+00  1.20988726E+01
  24   24   14     Cr   24  --   5.30004720E+01  2.66755302E+01  2.05982434E+01  1.21142936E+01
------------------------------------------------------------------------------------------------
  Sum                            2.21241913E+03  2.83684671E+02 -3.56230601E-11  1.66000004E+02
```

critic2 took 2.5 s, reading the grids included, with 16 threads (Intel(R) Xeon(R) Processor).

Then they were found with those settings in the hybrid HSE06, with no U.

```
       N       E                     dE             d eps       ncg     rms          rms(c)
DAV:   1    -0.218145940617E+03   -0.21815E+03   -0.21963E+00  2080   0.125E+01    0.177E+00
DAV:   2    -0.218162915993E+03   -0.16975E-01   -0.11783E-01  2496   0.242E+00    0.175E+00
DAV:   3    -0.218157762337E+03    0.51537E-02   -0.13680E-02  2480   0.103E+00    0.131E+00
DAV:   4    -0.218156334451E+03    0.14279E-02   -0.50086E-03  2400   0.554E-01    0.992E-01
DAV:   5    -0.218155786140E+03    0.54831E-03   -0.74326E-04  1280   0.255E-01    0.741E-01
DAV:   6    -0.218155455136E+03    0.33100E-03   -0.45427E-04  1056   0.214E-01    0.550E-01
DAV:   7    -0.218155284428E+03    0.17071E-03   -0.38515E-04   960   0.233E-01    0.406E-01
DAV:   8    -0.218155209177E+03    0.75251E-04   -0.37073E-04   960   0.229E-01    0.298E-01
DAV:   9    -0.218155189398E+03    0.19779E-04   -0.34985E-04   992   0.234E-01    0.218E-01
DAV:  10    -0.218155195886E+03   -0.64882E-05   -0.30567E-04   960   0.217E-01    0.158E-01
DAV:  11    -0.218155213349E+03   -0.17463E-04   -0.25406E-04   960   0.210E-01    0.113E-01
DAV:  12    -0.218155233028E+03   -0.19680E-04   -0.20625E-04   960   0.184E-01    0.801E-02
DAV:  13    -0.218155251409E+03   -0.18380E-04   -0.16433E-04   960   0.176E-01    0.562E-02
DAV:  14    -0.218155267249E+03   -0.15840E-04   -0.13376E-04   960   0.151E-01
   1 F= -.21815527E+03 E0= -.21815527E+03  d E =-.863161E-46  mag=     6.0000
```

```
* Integrated atomic properties
# Integrable properties 1 to 4
# Id   cp   ncp   Name  Z   mult     Volume            Pop             Lap          electrons
  1    1    1      B    5   --   1.30784705E+01  2.66618463E+00 -4.20686949E-01  6.69005759E-01
  2    2    2      B    5   --   1.23793513E+01  2.66111835E+00 -4.25579103E-02  6.59663423E-01
  3    3    2      B    5   --   1.26588341E+01  2.65590705E+00 -3.63383344E-03  6.67096291E-01
  4    4    1      B    5   --   1.34711358E+01  2.66940468E+00 -5.89414864E-01  6.76677484E-01
  5    5    3      O    8   --   1.05234206E+02  9.52204664E+00  3.23641680E-03  7.50176321E+00
  6    6    4      O    8   --   1.11493623E+02  9.55371678E+00  2.78012384E-01  7.51282817E+00
  7    7    5      O    8   --   1.13047452E+02  9.52499635E+00 -3.62113807E-01  7.55524235E+00
  8    8    6      O    8   --   1.12623038E+02  9.46935218E+00 -6.69546140E-01  7.54458660E+00
  9    9    7      O    8   --   1.02765288E+02  9.56137800E+00 -3.51645849E+00  7.51377987E+00
  10   10   8      O    8   --   1.04556453E+02  9.43041877E+00  1.31341844E+00  7.49498377E+00
  11   11   8      O    8   --   1.04602721E+02  9.43925943E+00  8.44853476E-01  7.49450584E+00
  12   12   7      O    8   --   1.02894969E+02  9.61885062E+00 -2.82897593E+00  7.51307358E+00
  13   13   6      O    8   --   1.12014586E+02  9.47632060E+00  5.06069339E+00  7.53912740E+00
  14   14   5      O    8   --   1.12446354E+02  9.66583733E+00  3.60759092E-01  7.54988232E+00
  15   15   4      O    8   --   1.11414581E+02  9.67910456E+00  1.63227361E-01  7.51106044E+00
  16   16   3      O    8   --   1.05655843E+02  9.53263057E+00  4.55630745E-02  7.50229515E+00
  17   17   9      K    19  --   1.27193002E+02  1.80344255E+01 -3.57776479E-01  8.13011371E+00
  18   18   10     K    19  --   1.22164494E+02  1.76364579E+01 -6.71065436E-01  8.14765836E+00
  19   19   11     K    19  --   1.27674863E+02  1.73005068E+01  1.84473609E-01  8.14781863E+00
  20   20   12     K    19  --   1.26598086E+02  1.82387197E+01 -2.09511867E+01  8.14938681E+00
  21   21   11     K    19  --   1.28036560E+02  1.73247716E+01 -2.65128467E-01  8.14861706E+00
  22   22   10     K    19  --   1.22201859E+02  1.76318390E+01  5.47260178E-01  8.14794732E+00
  23   23   13     Cr   24  --   5.49033521E+01  2.57109761E+01  9.93331351E-01  1.21040159E+01
  24   24   14     Cr   24  --   5.33100049E+01  2.66803765E+01  2.08837162E+01  1.21188746E+01
------------------------------------------------------------------------------------------------
  Sum                            2.21241913E+03  2.83684600E+02 -2.62225797E-11  1.66000004E+02
```

The error bar is the root of the sum of the squares of the two changes in each element's mean. It covers the settings and the choice between these two functionals, and not the choice of how to divide space.

| Element | First run (e) | Lighter settings (e) | HSE06 (e) | ± |
| --- | --- | --- | --- | --- |
| K | +0.849 | +0.850 | +0.855 | 0.005 |
| Cr | +1.897 | +1.893 | +1.889 | 0.006 |
| B | +2.357 | +2.346 | +2.332 | 0.018 |
| O | -1.527 | -1.523 | -1.519 | 0.005 |

Hirshfeld's rule divides space otherwise. It shares the density at each point among the atoms in proportion to their free, neutral densities, and usually gives smaller charges. Here it was applied to the smooth valence density of the first run.

```
* Integrated atomic properties
# Integrable properties 1 to 4
# Id   cp   ncp   Name  Z   mult     Volume            Pop             Lap          electrons
  1    1    1      B    5   --   7.31074313E+01  4.82281801E+00  3.89211094E+00  2.81595001E+00
  2    2    2      B    5   --   7.41412978E+01  4.77570261E+00  3.88663625E+00  2.80738552E+00
  3    3    2      B    5   --   7.41413054E+01  4.77629736E+00  3.88909739E+00  2.80738490E+00
  4    4    1      B    5   --   7.31075133E+01  4.78892217E+00  3.89301826E+00  2.81595353E+00
  5    5    3      O    8   --   6.02505370E+01  8.35348718E+00 -2.58253081E+00  6.34269160E+00
  6    6    4      O    8   --   6.08565264E+01  8.32896901E+00 -2.57735850E+00  6.35197301E+00
  7    7    5      O    8   --   6.00613249E+01  8.31758933E+00 -2.70164179E+00  6.32953275E+00
  8    8    6      O    8   --   5.96071785E+01  8.34333831E+00 -2.68716983E+00  6.33496839E+00
  9    9    7      O    8   --   5.90981947E+01  8.37125365E+00 -2.61958753E+00  6.34627276E+00
  10   10   8      O    8   --   5.94653836E+01  8.43993039E+00 -2.55877350E+00  6.35216503E+00
  11   11   8      O    8   --   5.94654494E+01  8.35448893E+00 -2.54766480E+00  6.35217207E+00
  12   12   7      O    8   --   5.90981887E+01  8.35503625E+00 -2.62219659E+00  6.34626245E+00
  13   13   6      O    8   --   5.96071364E+01  8.34808959E+00 -2.68696210E+00  6.33496789E+00
  14   14   5      O    8   --   6.00613568E+01  8.32723532E+00 -2.70646943E+00  6.32953408E+00
  15   15   4      O    8   --   6.08565469E+01  8.34395309E+00 -2.58005262E+00  6.35196333E+00
  16   16   3      O    8   --   6.02505076E+01  8.35344434E+00 -2.58265776E+00  6.34270103E+00
  17   17   9      K    19  --   1.61548262E+02  1.84002032E+01  1.63574225E+00  8.63908064E+00
  18   18   10     K    19  --   1.61476026E+02  1.84168895E+01  1.64385684E+00  8.65761817E+00
  19   19   11     K    19  --   1.68037335E+02  1.85131383E+01  1.64019944E+00  8.65906997E+00
  20   20   12     K    19  --   1.62134262E+02  1.90653840E+01  1.62444050E+00  8.65070124E+00
  21   21   11     K    19  --   1.68037305E+02  1.81164184E+01  1.64234082E+00  8.65906944E+00
  22   22   10     K    19  --   1.61475973E+02  1.82417339E+01  1.64563942E+00  8.65761670E+00
  23   23   13     Cr   24  --   1.11107345E+02  2.41199116E+01  3.01410011E+00  1.33466327E+01
  24   24   14     Cr   24  --   1.05426741E+02  2.52928138E+01  3.04588303E+00  1.33683334E+01
------------------------------------------------------------------------------------------------
  Sum                            2.21241913E+03  2.79567048E+02 -1.51372248E-11  1.66000001E+02
```

critic2 took 18.2 s, reading the grids included, with 16 threads (AMD EPYC).

| Element | Valence | Mean N | Hirshfeld charge (e) | Bader charge (e) |
| --- | --- | --- | --- | --- |
| K | 9 | 8.654 | +0.346 | +0.849 |
| Cr | 14 | 13.357 | +0.643 | +1.897 |
| B | 3 | 2.812 | +0.188 | +2.357 |
| O | 6 | 6.343 | -0.343 | -1.527 |

The nominal charges are oxidation states that were assumed with the composition, and not calculated, so they need not be this structure's. Against them the mean Bader charges are K +0.85 for +1 (85%), Cr +1.90 for +3 (63%), B +2.36 for +3 (79%) and O -1.53 for -2 (76%).

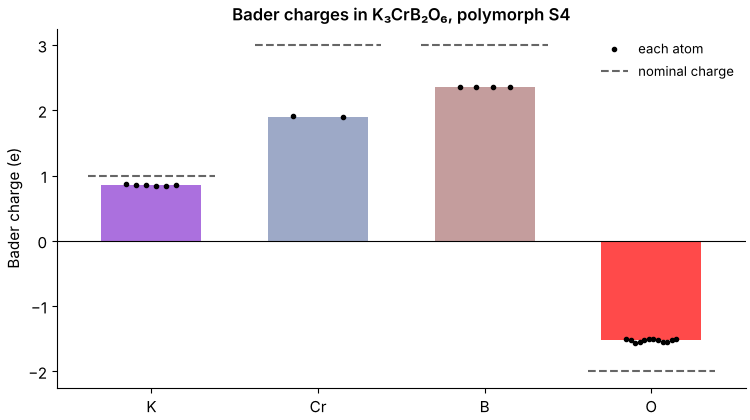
The Bader charge of each atom (dots) and each element's mean (bars), with the assumed nominal charges (dashed).

Neighbours are pairs with no third atom in the sphere that they span, and within 1.2 times either atom's nearest distance, with each distance scaled by the two covalent radii. A contact with under a fifth of the density of the densest one between the same elements is left out, as is one whose line dips twice. Along each pair's straight line the density of all electrons was interpolated, and its least value found. That lies close to the bond critical point of an unbent bond. It is low where closed shells touch, and higher where electrons are shared. Its place divides the distance into two radii.

| Pair | Distance (Å) | In the cell | Least density (e/Å³) | First radius (Å) | Second radius (Å) |
| --- | --- | --- | --- | --- | --- |
| B1–O3 | 1.360 | 2 | 1.457 | 0.45 | 0.91 |
| B2–O4 | 1.362 | 2 | 1.448 | 0.45 | 0.91 |
| B1–O6 | 1.388 | 2 | 1.372 | 0.46 | 0.93 |
| B1–O5 | 1.393 | 2 | 1.355 | 0.46 | 0.93 |
| B2–O1 | 1.393 | 2 | 1.358 | 0.46 | 0.93 |
| B2–O2 | 1.393 | 2 | 1.359 | 0.46 | 0.93 |
| Cr2–O6 | 1.985 | 2 | 0.615 | 0.95 | 1.03 |
| Cr1–O1 | 2.002 | 2 | 0.588 | 0.96 | 1.04 |
| Cr1–O2 | 2.009 | 2 | 0.579 | 0.96 | 1.04 |
| Cr2–O4 | 2.015 | 2 | 0.519 | 0.97 | 1.05 |
| Cr2–O5 | 2.029 | 2 | 0.550 | 0.97 | 1.06 |
| Cr1–O3 | 2.045 | 2 | 0.471 | 0.98 | 1.06 |
| Cr1–B2 | 2.414 | 2 | 0.332 | 1.16 | 1.26 |
| Cr2–B1 | 2.419 | 2 | 0.331 | 1.16 | 1.26 |
| K3–O6 | 2.562 | 2 | 0.170 | 1.31 | 1.26 |
| K3–O4 | 2.572 | 2 | 0.162 | 1.31 | 1.26 |
| K4–O5 | 2.587 | 2 | 0.162 | 1.32 | 1.27 |
| K2–O2 | 2.588 | 2 | 0.155 | 1.32 | 1.27 |
| K2–O3 | 2.623 | 2 | 0.147 | 1.34 | 1.29 |
| K4–O6 | 2.626 | 2 | 0.143 | 1.34 | 1.29 |
| K3–O1 | 2.646 | 2 | 0.144 | 1.35 | 1.30 |
| K3–O2 | 2.654 | 2 | 0.138 | 1.35 | 1.30 |
| K2–O1 | 2.693 | 2 | 0.129 | 1.37 | 1.32 |
| K2–O6 | 2.709 | 2 | 0.129 | 1.38 | 1.33 |
| K2–O5 | 2.730 | 2 | 0.119 | 1.39 | 1.34 |
| K1–O2 | 2.752 | 2 | 0.114 | 1.38 | 1.38 |
| K3–O5 | 2.767 | 2 | 0.105 | 1.41 | 1.36 |
| K4–O4 | 2.798 | 2 | 0.108 | 1.40 | 1.40 |
| K1–O1 | 2.808 | 2 | 0.093 | 1.43 | 1.38 |
| K1–O5 | 2.890 | 2 | 0.085 | 1.45 | 1.45 |
| K4–Cr2 | 3.105 | 2 | 0.077 | 1.52 | 1.58 |
| K3–Cr2 | 3.261 | 2 | 0.061 | 1.60 | 1.66 |
| K2–K4 | 3.086 | 2 | 0.053 | 1.54 | 1.54 |
| K2–K2 | 3.154 | 1 | 0.045 | 1.58 | 1.58 |
| K1–K3 | 3.252 | 2 | 0.036 | 1.63 | 1.63 |
| K1–K2 | 3.258 | 2 | 0.035 | 1.63 | 1.63 |
| K3–K4 | 3.486 | 2 | 0.025 | 1.74 | 1.74 |
| K2–K3 | 3.519 | 2 | 0.027 | 1.76 | 1.76 |
| K3–K3 | 3.801 | 1 | 0.013 | 1.90 | 1.90 |

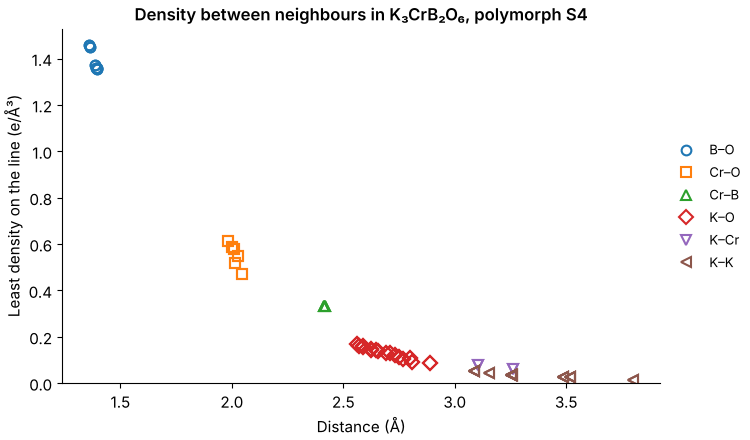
The least electron density on the straight line between each pair of neighbours, against their distance.

This is the density in e/Å³ along the densest contact of each pair of elements, against the share of the way from the first atom to the second.

| Share | B–O, 1.36 Å | Cr–O, 1.98 Å | Cr–B, 2.41 Å | K–O, 2.56 Å | K–Cr, 3.11 Å | K–K, 3.09 Å |
| --- | --- | --- | --- | --- | --- | --- |
| 0.15 | 12.3 | 16.2 | 15.1 | 5.31 | 4.16 | 4.19 |
| 0.20 | 4.37 | 11.1 | 8.12 | 3.69 | 2.64 | 2.69 |
| 0.25 | 2.1 | 6.34 | 3.64 | 2.42 | 1.33 | 1.38 |
| 0.30 | 1.52 | 3.22 | 1.59 | 1.37 | 0.612 | 0.643 |
| 0.35 | 1.47 | 1.63 | 0.756 | 0.727 | 0.276 | 0.288 |
| 0.40 | 1.61 | 0.919 | 0.443 | 0.385 | 0.137 | 0.133 |
| 0.45 | 1.84 | 0.654 | 0.344 | 0.224 | 0.0868 | 0.0699 |
| 0.50 | 2.16 | 0.622 | 0.334 | 0.171 | 0.0776 | 0.0531 |
| 0.55 | 2.57 | 0.737 | 0.367 | 0.193 | 0.092 | 0.0697 |
| 0.60 | 3.11 | 0.992 | 0.427 | 0.285 | 0.131 | 0.132 |
| 0.65 | 3.81 | 1.43 | 0.51 | 0.478 | 0.22 | 0.287 |
| 0.70 | 4.68 | 2.12 | 0.608 | 0.859 | 0.464 | 0.639 |
| 0.75 | 5.69 | 3.19 | 0.707 | 1.58 | 1.2 | 1.38 |
| 0.80 | 7.05 | 4.69 | 0.844 | 2.88 | 3.42 | 2.67 |
| 0.85 | 11.6 | 6.61 | 1.49 | 4.98 | 9.43 | 4.17 |

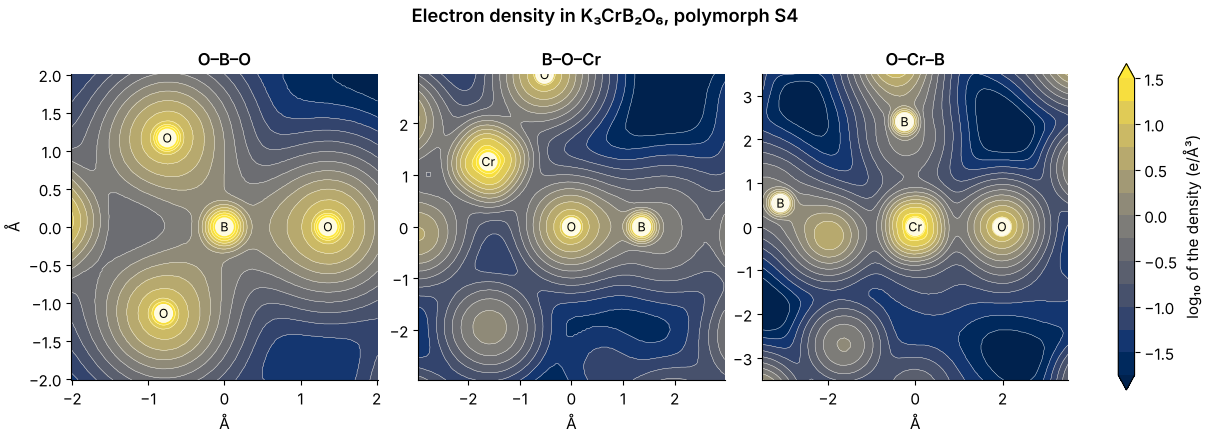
The density of all electrons in planes through O–B–O, B–O–Cr and O–Cr–B, with contours a quarter of a decade apart. Atoms within 0.35 Å of a plane are labelled.

The electron localisation function, ELF, is near 1 where electrons pair, 0.5 in a uniform gas, and near 0 between closed shells. It was found from the smooth valence orbitals, as the mean of the two spins', on a grid of 40×42×54 points, so it is only qualitative near a nucleus, and means nothing inside the cores. These are its values along the same lines.

| Share | B–O | Cr–O | Cr–B | K–O | K–Cr | K–K |
| --- | --- | --- | --- | --- | --- | --- |
| 0.25 | 0.47 | 0.66 | 0.67 | 0.87 | 0.86 | 0.87 |
| 0.30 | 0.66 | 0.56 | 0.42 | 0.85 | 0.75 | 0.81 |
| 0.35 | 0.79 | 0.35 | 0.18 | 0.73 | 0.41 | 0.62 |
| 0.40 | 0.85 | 0.16 | 0.09 | 0.42 | 0.10 | 0.25 |
| 0.45 | 0.87 | 0.12 | 0.07 | 0.12 | 0.03 | 0.03 |
| 0.50 | 0.88 | 0.22 | 0.09 | 0.05 | 0.03 | 0.01 |
| 0.55 | 0.87 | 0.49 | 0.12 | 0.10 | 0.05 | 0.03 |
| 0.60 | 0.85 | 0.74 | 0.16 | 0.38 | 0.08 | 0.23 |
| 0.65 | 0.81 | 0.83 | 0.21 | 0.69 | 0.13 | 0.61 |
| 0.70 | 0.74 | 0.85 | 0.26 | 0.82 | 0.23 | 0.81 |
| 0.75 | 0.64 | 0.82 | 0.28 | 0.86 | 0.45 | 0.87 |

| Pair | Mean ELF where the density is least |
| --- | --- |
| B–O | 0.74 |
| Cr–O | 0.14 |
| Cr–B | 0.08 |
| K–O | 0.04 |
| K–Cr | 0.02 |
| K–K | 0.01 |

Only the outer shell of B counts in this ELF, which raises it beside that element even where a bond is ionic. A high value there doesn't show covalent bonding.

Its maxima above 0.6 that lie over 0.45 Å from every nucleus mark bonding pairs, lone pairs, or the closed outer shell of an anion or a cation. One this close to a heavy atom can lie inside its core. In a void with almost no density the function is unreliable. Those over 0.5 Å beyond the nearest atom's covalent radius aren't listed. This is the highest beside each site.

| Nearest site | ELF | Fractional position | Distance (Å) | Next nearest | Its distance (Å) |
| --- | --- | --- | --- | --- | --- |
| K3 | 0.88 | 0.675 0.976 0.889 | 0.68 | O4 | 2.26 |
| O2 | 0.88 | 0.375 0.024 0.704 | 0.64 | B2 | 1.81 |
| O1 | 0.88 | 0.000 0.762 0.667 | 0.58 | B2 | 1.83 |
| K1 | 0.88 | 0.575 0.667 0.519 | 0.70 | O1 | 2.48 |
| K2 | 0.88 | 0.500 0.405 0.389 | 0.66 | O3 | 2.24 |
| B2 | 0.88 | 0.875 0.810 0.185 | 0.65 | O4 | 0.71 |
| O6 | 0.88 | 0.125 0.262 0.130 | 0.62 | B1 | 1.82 |
| O5 | 0.88 | 0.900 0.548 0.778 | 0.59 | B1 | 1.86 |
| O3 | 0.88 | 0.750 0.310 0.685 | 0.67 | B1 | 0.70 |
| O4 | 0.88 | 0.325 0.738 0.926 | 0.61 | B2 | 1.73 |
| K4 | 0.88 | 0.250 0.500 0.074 | 0.68 | O6 | 2.32 |
| B1 | 0.87 | 0.800 0.429 0.778 | 0.65 | O5 | 0.74 |
| Cr1 | 0.79 | 0.975 0.024 0.444 | 0.48 | O1 | 1.72 |
| Cr2 | 0.78 | 0.675 0.571 0.944 | 0.49 | O4 | 1.72 |

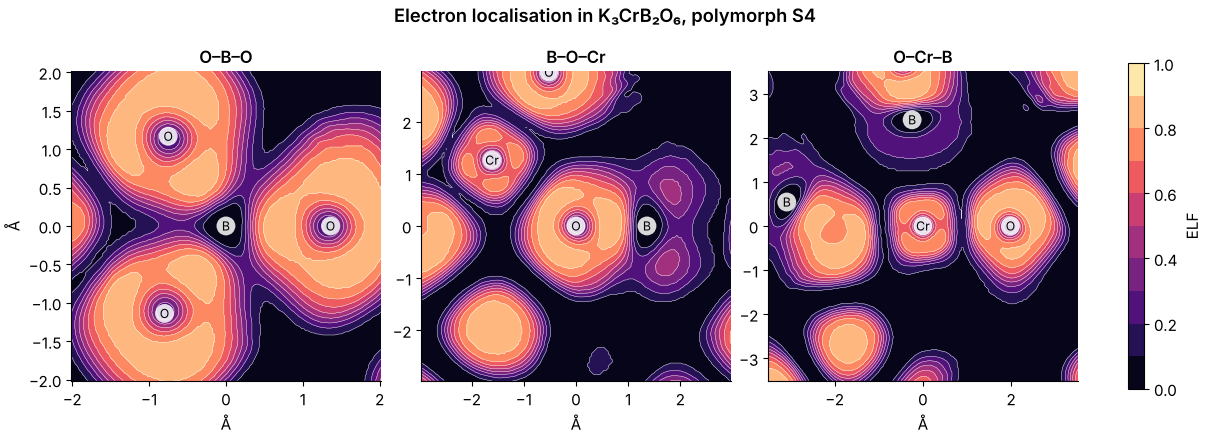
The electron localisation function of the valence electrons in planes through O–B–O, B–O–Cr and O–Cr–B. Atoms within 0.35 Å of a plane are labelled, and values inside their cores mean nothing. Any specks or ragged edges where the density is low are numerical noise.

VASP averages an electron's electrostatic energy in the smooth density over a small sphere round each nucleus. Between atoms of one element, a lower energy tends to bind the core electrons more tightly. It isn't a core level, which also feels exchange and correlation, and the true shape of the atom's own shells inside its sphere. So calculated core levels can split by more or less. These are VASP's values in eV, with the atoms in order of atomic number.

```
 average (electrostatic) potential at core
       1 -29.6625       2 -29.5928       3 -29.5930       4 -29.6620       5-119.5963
       6-119.6517       7-119.6820       8-119.6237       9-119.7954      10-119.6575
      11-119.6574      12-119.7956      13-119.6237      14-119.6819      15-119.6519
      16-119.5962      17 -82.2902      18 -82.0514      19 -81.5325      20 -82.0345
      21 -81.5325      22 -82.0514      23 -99.4171      24 -99.4711
```

| Site | Energy at the core (eV) | Below the element's mean (eV) | Madelung potential of the Bader charges (V) | Of the nominal charges (V) |
| --- | --- | --- | --- | --- |
| K1 | -82.290 | +0.37 | -8.09 | -9.97 |
| K2 | -82.051 | +0.14 | -8.12 | -10.15 |
| K3 | -81.532 | -0.38 | -8.74 | -10.83 |
| K4 | -82.034 | +0.12 | -8.61 | -10.51 |
| Cr1 | -99.417 | -0.03 | -22.64 | -32.92 |
| Cr2 | -99.471 | +0.03 | -22.09 | -32.41 |
| B1 | -29.662 | +0.03 | -33.20 | -42.40 |
| B2 | -29.593 | -0.03 | -33.49 | -42.69 |
| O1 | -119.596 | -0.07 | +20.52 | +27.32 |
| O2 | -119.652 | -0.02 | +20.52 | +27.31 |
| O3 | -119.682 | +0.01 | +21.25 | +27.89 |
| O4 | -119.624 | -0.04 | +21.23 | +28.01 |
| O5 | -119.796 | +0.13 | +20.86 | +27.73 |
| O6 | -119.657 | -0.01 | +20.93 | +28.06 |

The Madelung potentials are Ewald sums over point charges at the other nuclei. A higher one binds electrons more tightly, but it leaves out the atom's own charge and the shapes of its neighbours, so it need not follow small shifts. Their energy, E = ½ Σ qV, is -17.18 eV per atom with the Bader charges and -29.88 with the nominal ones.

## Thermal expansion and heat capacity of polymorph S4

The phonons here are calculated in the learned interatomic potential that was used for the structure search.

A harmonic crystal doesn't expand. A real one does because its frequencies change with strain, so that straining it can lower the phonons' free energy at the cost of some elastic energy. Two routes are taken. The first expands to first order about the static structure, which gives every direction. The second finds the least of the free energy over several volumes, which also gives the bulk modulus against temperature, but it keeps the static shape of the cell at each volume. Neither includes the change of frequency that the phonons' own amplitudes bring.

### Polymorph S4

The structure (C2, 24 atoms) was taken from DFT and relaxed again in the learned potential, since phonons need a structure at rest in the forces that are used. Its volume went from 13.660 to 13.706 Å³ per atom, a change of 0.3%, and the furthest that an atom moved within the cell was 0.069 Å. The conventional cell is then a = 6.150, b = 12.585 and c = 8.835 Å, with α = 90.0°, β = 105.8° and γ = 90.0°.

The force constants come from moving each of the 24 atoms of the primitive cell by ±0.02 Å along three axes, in a supercell of 2808 atoms. On a mesh of 10×10×6 wave vectors, which avoids Γ, the frequencies reach 42.41 THz and average 13.58 THz. The lowest is 0.31 THz, so none is imaginary.

The mesh's modes are spread as follows, per atom of the crystal. Each mode is divided among the elements by their shares of its kinetic energy.

| Frequency (THz) | All | B | O | K | Cr |
| --- | --- | --- | --- | --- | --- |
| 0.00 to 1.41 | 0.0412 | 0.0020 | 0.0129 | 0.0224 | 0.0039 |
| 1.41 to 2.83 | 0.2065 | 0.0088 | 0.0652 | 0.1147 | 0.0179 |
| 2.83 to 4.24 | 0.3237 | 0.0089 | 0.0660 | 0.2279 | 0.0209 |
| 4.24 to 5.66 | 0.3397 | 0.0115 | 0.0864 | 0.2204 | 0.0214 |
| 5.66 to 7.07 | 0.2603 | 0.0116 | 0.1090 | 0.1174 | 0.0223 |
| 7.07 to 8.48 | 0.2185 | 0.0142 | 0.1585 | 0.0303 | 0.0156 |
| 8.48 to 9.90 | 0.1714 | 0.0143 | 0.1300 | 0.0098 | 0.0174 |
| 9.90 to 11.31 | 0.1678 | 0.0135 | 0.1405 | 0.0041 | 0.0096 |
| 11.31 to 12.72 | 0.1432 | 0.0137 | 0.0756 | 0.0014 | 0.0525 |
| 12.72 to 14.14 | 0.1154 | 0.0100 | 0.0495 | 0.0009 | 0.0550 |
| 14.14 to 15.55 | 0.0122 | 0.0011 | 0.0049 | 0.0001 | 0.0060 |
| 15.55 to 16.97 | 0.0175 | 0.0007 | 0.0165 | 0.0000 | 0.0003 |
| 16.97 to 18.38 | 0.1492 | 0.0055 | 0.1406 | 0.0002 | 0.0028 |
| 19.79 to 21.21 | 0.1667 | 0.0115 | 0.1529 | 0.0002 | 0.0020 |
| 21.21 to 22.62 | 0.0793 | 0.0611 | 0.0178 | 0.0000 | 0.0004 |
| 22.62 to 24.04 | 0.0874 | 0.0662 | 0.0208 | 0.0001 | 0.0002 |
| 26.86 to 28.28 | 0.1667 | 0.0012 | 0.1649 | 0.0001 | 0.0005 |
| 33.93 to 35.35 | 0.0700 | 0.0504 | 0.0194 | 0.0000 | 0.0002 |
| 35.35 to 36.76 | 0.0953 | 0.0683 | 0.0266 | 0.0000 | 0.0004 |
| 36.76 to 38.17 | 0.0014 | 0.0010 | 0.0004 | 0.0000 | 0.0000 |
| 38.17 to 39.59 | 0.0839 | 0.0632 | 0.0203 | 0.0000 | 0.0004 |
| 39.59 to 41.00 | 0.0306 | 0.0227 | 0.0077 | 0.0000 | 0.0001 |
| 41.00 to 42.41 | 0.0522 | 0.0385 | 0.0137 | 0.0000 | 0.0000 |

#### Heat capacity and entropy

With x = hν/kT, a mode adds k·x²eˣ/(eˣ − 1)² to the heat capacity, k[x/(eˣ − 1) − ln(1 − e⁻ˣ)] to the entropy, and hν/2 + kT ln(1 − e⁻ˣ) to the free energy. These are averaged over the mesh, and given per atom. The mean square frequency is 309.25 THz², which corresponds to a Debye temperature of (h/k)·√(5⟨ν²⟩/3) = 1090 K.

| T (K) | Free energy (meV) | Energy (meV) | Entropy (k) | Cv (k) | Cv (J/(g K)) |
| --- | --- | --- | --- | --- | --- |
| 0 | 84.26 | 84.26 | 0.0000 | 0.0000 | 0.0000 |
| 30 | 84.21 | 84.37 | 0.0621 | 0.1591 | 0.0553 |
| 40 | 84.13 | 84.56 | 0.1245 | 0.2832 | 0.0985 |
| 50 | 83.99 | 84.86 | 0.2019 | 0.4162 | 0.1447 |
| 75 | 83.32 | 86.11 | 0.4321 | 0.7341 | 0.2553 |
| 100 | 82.12 | 87.99 | 0.6814 | 1.0029 | 0.3488 |
| 125 | 80.38 | 90.40 | 0.9297 | 1.2233 | 0.4254 |
| 150 | 78.12 | 93.24 | 1.1693 | 1.4058 | 0.4889 |
| 200 | 72.11 | 99.94 | 1.6151 | 1.6924 | 0.5885 |
| 250 | 64.27 | 107.72 | 2.0171 | 1.9101 | 0.6642 |
| 300 | 54.78 | 116.34 | 2.3812 | 2.0822 | 0.7241 |
| 350 | 43.79 | 125.62 | 2.7130 | 2.2212 | 0.7724 |
| 400 | 31.44 | 135.44 | 3.0172 | 2.3346 | 0.8119 |
| 450 | 17.83 | 145.71 | 3.2977 | 2.4277 | 0.8443 |
| 500 | 3.05 | 156.34 | 3.5576 | 2.5045 | 0.8710 |
| 600 | −29.67 | 178.45 | 4.0252 | 2.6214 | 0.9116 |
| 700 | −66.16 | 201.42 | 4.4359 | 2.7037 | 0.9402 |
| 800 | −105.99 | 224.98 | 4.8010 | 2.7630 | 0.9609 |
| 900 | −148.80 | 248.99 | 5.1290 | 2.8068 | 0.9761 |
| 1000 | −194.30 | 273.33 | 5.4266 | 2.8398 | 0.9876 |

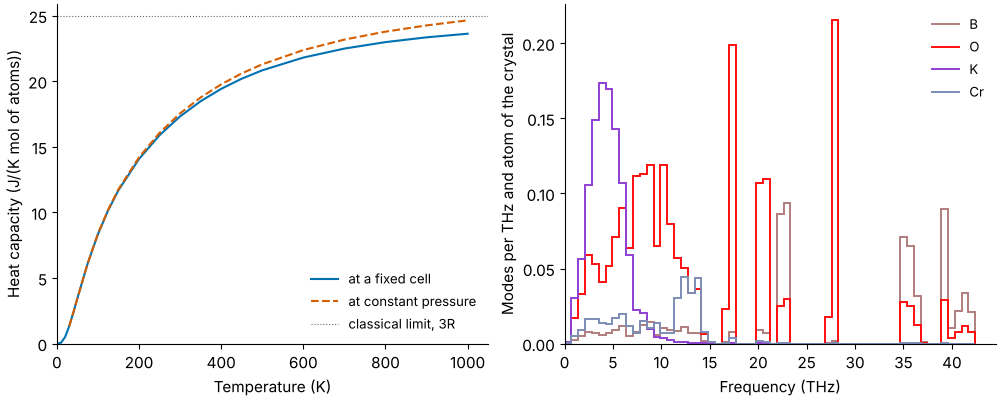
The lattice's heat capacity in S4 (left), and the density of the phonons from which it comes, divided among the elements by their shares of each mode's kinetic energy (right).

#### Stiffness

The cell was strained by ±0.6% in each of the six Voigt directions, with shears as engineering strains, and its atoms were relaxed each time. x, y and z are the Cartesian axes in which the conventional cell's unit vectors are a = (1.000, 0.000, 0.000), b = (0.000, 1.000, 0.000), c = (−0.273, 0.000, 0.962). Stresses are in GPa, and positive in tension.

| Strain | xx | yy | zz | yz | xz | xy | Energy (meV/atom) | Largest shift (Å) |
| --- | --- | --- | --- | --- | --- | --- | --- | --- |
| +xx | 0.548 | 0.190 | 0.278 | 0.000 | −0.025 | 0.000 | 0.145 | 0.014 |
| −xx | −0.571 | −0.197 | −0.291 | 0.000 | 0.026 | 0.000 | 0.149 | 0.013 |
| +yy | 0.188 | 0.524 | 0.388 | 0.000 | −0.005 | 0.000 | 0.139 | 0.019 |
| −yy | −0.199 | −0.554 | −0.398 | 0.000 | 0.006 | 0.000 | 0.145 | 0.019 |
| +zz | 0.277 | 0.383 | 0.902 | 0.000 | 0.069 | 0.000 | 0.236 | 0.015 |
| −zz | −0.291 | −0.404 | −0.924 | 0.000 | −0.068 | 0.000 | 0.240 | 0.015 |
| +yz | 0.000 | 0.002 | −0.002 | 0.219 | 0.002 | 0.000 | 0.056 | 0.013 |
| −yz | 0.000 | 0.002 | −0.002 | −0.219 | 0.002 | 0.000 | 0.056 | 0.013 |
| +xz | −0.026 | −0.005 | 0.068 | 0.000 | 0.145 | 0.000 | 0.041 | 0.024 |
| −xz | 0.025 | 0.007 | −0.069 | 0.000 | −0.143 | 0.000 | 0.040 | 0.025 |
| +xy | 0.001 | 0.003 | 0.006 | 0.000 | 0.003 | 0.108 | 0.028 | 0.024 |
| −xy | 0.001 | 0.003 | 0.006 | 0.000 | 0.003 | −0.108 | 0.028 | 0.023 |

Each column of the stiffness is the difference between two such stresses over 0.012. So C₁₁ = (0.548 − (−0.571))/0.012 = 93.2 GPa. Making the matrix symmetric and giving it the relaxed structure's symmetry changes no entry by more than 0.1 GPa.

| C (GPa) | xx | yy | zz | yz | xz | xy |
| --- | --- | --- | --- | --- | --- | --- |
| xx | 93.2 | 32.3 | 47.3 | 0.0 | −4.3 | 0.0 |
| yy | 32.3 | 89.8 | 65.5 | 0.0 | −1.0 | 0.0 |
| zz | 47.3 | 65.5 | 152.2 | 0.0 | 11.5 | 0.0 |
| yz | 0.0 | 0.0 | 0.0 | 36.5 | 0.0 | 0.1 |
| xz | −4.3 | −1.0 | 11.5 | 0.0 | 24.0 | 0.0 |
| xy | 0.0 | 0.0 | 0.0 | 0.1 | 0.0 | 18.0 |

Its least eigenvalue is 18.0 GPa, so it resists every strain. Its inverse is the compliance S, and one over the sum of S's upper left nine entries is the static bulk modulus under even pressure, 61.5 GPa.

#### Grüneisen parameters

The force constants were calculated again in each of the twelve strained cells. A mode with eigenvector e and angular frequency ω then has γᵢ = −⟨e|∂D/∂εᵢ|e⟩/(2ω²) = −∂ln ω/∂εᵢ, where D is the dynamical matrix, and its volume parameter is the mean of γ along x, y and z. The optical modes at Γ are these. Each tensor is given the relaxed structure's symmetry, since a supercell can have less. Modes within 0.005 THz share their mean. No separate long-range electric term is added to the phonons, so the splitting of longitudinal from transverse optical modes is missing at Γ and rough near it.

| Mode | THz | Mostly | γ xx | γ yy | γ zz | γ volume |
| --- | --- | --- | --- | --- | --- | --- |
| 4 | 0.91 | K 53% | −0.33 | −16.49 | −18.49 | −11.77 |
| 5 | 2.13 | O 46% | 4.23 | −0.70 | −3.13 | 0.13 |
| 6 | 2.16 | K 80% | −1.10 | −2.64 | 2.82 | −0.31 |
| 7 | 2.82 | K 65% | 1.98 | −0.91 | 1.76 | 0.94 |
| 8 | 2.89 | K 85% | 3.13 | 1.62 | 1.81 | 2.19 |
| 9 | 2.95 | K 76% | 3.38 | −0.42 | 1.91 | 1.62 |
| 10 | 3.17 | K 52% | 3.24 | 0.75 | 2.48 | 2.15 |
| 11 | 3.45 | K 60% | 2.51 | 0.22 | 0.38 | 1.04 |
| 12 | 3.98 | K 93% | 2.12 | 0.42 | 1.54 | 1.36 |
| 13 | 4.13 | K 81% | 2.65 | 2.69 | 1.02 | 2.12 |
| 14 | 4.28 | K 80% | 1.80 | 2.26 | 2.16 | 2.07 |
| 15 | 4.60 | K 71% | 1.88 | 1.22 | 1.70 | 1.60 |
| 16 | 4.64 | K 80% | 1.68 | 0.37 | 1.67 | 1.24 |
| 17 | 4.83 | K 72% | 0.95 | 1.69 | 0.84 | 1.16 |
| 18 | 4.94 | K 78% | 1.32 | 1.29 | 2.27 | 1.63 |
| 19 | 5.05 | K 76% | 0.91 | 2.16 | 1.11 | 1.39 |
| 20 | 5.34 | K 70% | 1.75 | 1.26 | 1.39 | 1.47 |
| 21 | 5.51 | K 54% | 1.22 | 2.23 | 1.30 | 1.58 |
| 22 | 5.54 | K 64% | 1.23 | 1.03 | 2.55 | 1.61 |
| 23 | 5.78 | O 50% | 1.68 | 1.68 | 2.18 | 1.85 |
| 24 | 5.83 | K 60% | 1.46 | 1.36 | 2.69 | 1.84 |
| 25 | 6.21 | O 56% | 1.60 | 1.51 | 1.24 | 1.45 |
| 26 | 6.37 | O 48% | 1.30 | 1.03 | 1.50 | 1.28 |
| 27 | 6.70 | K 47% | 1.32 | 3.00 | 1.90 | 2.07 |
| 28 | 7.00 | O 49% | 3.10 | 0.79 | 1.70 | 1.86 |
| 29 | 7.26 | O 70% | 1.43 | 1.59 | 1.25 | 1.42 |
| 30 | 7.68 | O 86% | 0.78 | 0.67 | 0.41 | 0.62 |
| 31 | 7.80 | O 71% | 1.68 | 1.56 | −0.18 | 1.02 |
| 32 | 7.81 | O 72% | 0.99 | 0.72 | 0.70 | 0.81 |
| 33 | 8.13 | O 80% | 1.66 | 0.69 | 1.53 | 1.29 |
| 34 | 8.36 | O 62% | 1.15 | 1.95 | 0.85 | 1.32 |
| 35 | 8.60 | O 76% | 1.19 | 1.32 | 2.26 | 1.59 |
| 36 | 9.01 | O 89% | 1.15 | 1.26 | 1.12 | 1.18 |
| 37 | 9.77 | O 50% | 0.88 | 1.49 | 2.42 | 1.60 |
| 38 | 10.02 | O 86% | 1.01 | 1.01 | 1.08 | 1.03 |
| 39 | 10.21 | O 89% | 0.68 | 1.21 | 1.11 | 1.00 |
| 40 | 10.45 | O 87% | 0.78 | 0.70 | 1.39 | 0.96 |
| 41 | 10.89 | O 87% | 1.06 | 0.60 | 1.56 | 1.07 |
| 42 | 11.27 | O 54% | 0.91 | 0.79 | 0.92 | 0.87 |
| 43 | 11.84 | O 58% | 0.66 | 1.17 | 1.73 | 1.18 |
| 44 | 12.19 | O 48% | 0.66 | 0.86 | 1.54 | 1.02 |
| 45 | 12.22 | O 58% | 0.80 | 1.09 | 2.30 | 1.40 |
| 46 | 12.92 | O 57% | 0.46 | 1.05 | 1.25 | 0.92 |
| 47 | 13.14 | Cr 56% | 0.43 | 0.78 | 1.13 | 0.78 |
| 48 | 13.44 | Cr 58% | 0.69 | 0.68 | 1.92 | 1.10 |
| 49 | 16.92 | O 93% | 0.27 | 0.27 | 0.85 | 0.46 |
| 50 | 16.98 | O 95% | 0.29 | 0.26 | 0.81 | 0.45 |
| 51 | 17.14 | O 93% | 0.34 | 0.38 | 0.54 | 0.42 |
| 52 | 17.31 | O 95% | 0.31 | 0.40 | 0.63 | 0.45 |
| 53 | 19.93 | O 91% | 0.35 | 0.36 | 0.51 | 0.41 |
| 54 | 20.33 | O 88% | 0.39 | 0.49 | 0.52 | 0.47 |
| 55 | 20.51 | O 94% | 0.41 | 0.39 | 0.62 | 0.47 |
| 56 | 21.12 | O 91% | 0.36 | 0.42 | 0.49 | 0.42 |
| 57 | 22.09 | B 78% | 0.07 | −0.08 | 0.03 | 0.01 |
| 58 | 22.14 | B 77% | 0.07 | −0.07 | 0.04 | 0.01 |
| 59 | 23.01 | B 77% | 0.06 | 0.14 | −0.03 | 0.06 |
| 60 | 23.11 | B 76% | 0.07 | 0.11 | −0.01 | 0.06 |
| 61 | 27.54 | O 99% | 0.29 | 0.34 | 0.56 | 0.40 |
| 62 | 27.62 | O 99% | 0.28 | 0.32 | 0.57 | 0.39 |
| 63 | 27.80 | O 98% | 0.35 | 0.39 | 0.44 | 0.39 |
| 64 | 27.80 | O 99% | 0.35 | 0.39 | 0.44 | 0.39 |
| 65 | 35.11 | B 72% | 0.35 | 0.32 | 0.54 | 0.40 |
| 66 | 35.15 | B 72% | 0.30 | 0.33 | 0.53 | 0.39 |
| 67 | 35.56 | B 72% | 0.35 | 0.44 | 0.48 | 0.42 |
| 68 | 35.57 | B 73% | 0.41 | 0.45 | 0.47 | 0.44 |
| 69 | 39.13 | B 75% | 0.21 | 0.43 | 0.96 | 0.53 |
| 70 | 39.29 | B 75% | 0.24 | 0.37 | 0.80 | 0.47 |
| 71 | 39.42 | B 76% | 0.26 | 0.42 | 0.64 | 0.44 |
| 72 | 42.42 | B 73% | 0.24 | 0.38 | 0.60 | 0.41 |

Over the whole mesh, with the branches numbered by frequency at each wave vector:

| Branch | Range (THz) | Mean γ | Its standard deviation | Heat capacity at 300 K (k) | Mostly |
| --- | --- | --- | --- | --- | --- |
| 1 | 0.31 to 1.80 | −3.10 | 2.99 | 0.997 | K 57% |
| 2 | 0.39 to 2.19 | 0.44 | 0.53 | 0.993 | K 53% |
| 3 | 0.67 to 2.44 | −0.04 | 1.16 | 0.991 | K 53% |
| 4 | 1.02 to 2.63 | 0.68 | 0.96 | 0.989 | K 53% |
| 5 | 2.02 to 2.81 | 0.98 | 0.60 | 0.987 | K 59% |
| 6 | 2.18 to 3.00 | 1.28 | 0.61 | 0.985 | K 57% |
| 7 | 2.56 to 3.12 | 1.57 | 0.42 | 0.982 | K 65% |
| 8 | 2.87 to 3.33 | 1.53 | 0.31 | 0.980 | K 64% |
| 9 | 3.02 to 3.49 | 1.55 | 0.40 | 0.977 | K 68% |
| 10 | 3.13 to 3.75 | 1.53 | 0.29 | 0.974 | K 70% |
| 11 | 3.46 to 3.96 | 1.50 | 0.29 | 0.972 | K 70% |
| 12 | 3.66 to 4.08 | 1.45 | 0.21 | 0.968 | K 77% |
| 13 | 3.95 to 4.20 | 1.53 | 0.24 | 0.966 | K 76% |
| 14 | 4.07 to 4.38 | 1.50 | 0.23 | 0.963 | K 74% |
| 15 | 4.19 to 4.65 | 1.47 | 0.16 | 0.960 | K 74% |
| 16 | 4.37 to 4.78 | 1.49 | 0.21 | 0.957 | K 68% |
| 17 | 4.50 to 4.90 | 1.42 | 0.19 | 0.953 | K 68% |
| 18 | 4.61 to 5.11 | 1.45 | 0.14 | 0.950 | K 69% |
| 19 | 4.91 to 5.23 | 1.45 | 0.15 | 0.946 | K 70% |
| 20 | 4.98 to 5.44 | 1.57 | 0.16 | 0.943 | K 64% |
| 21 | 5.19 to 5.55 | 1.55 | 0.16 | 0.940 | K 52% |
| 22 | 5.44 to 5.74 | 1.61 | 0.16 | 0.936 | K 50% |
| 23 | 5.61 to 5.89 | 1.62 | 0.16 | 0.932 | K 44% |
| 24 | 5.70 to 6.04 | 1.62 | 0.16 | 0.929 | K 49% |
| 25 | 5.85 to 6.31 | 1.69 | 0.17 | 0.925 | K 46% |
| 26 | 6.01 to 6.51 | 1.73 | 0.20 | 0.919 | K 48% |
| 27 | 6.18 to 6.71 | 1.56 | 0.22 | 0.914 | K 43% |
| 28 | 6.62 to 7.16 | 1.63 | 0.20 | 0.905 | O 48% |
| 29 | 7.00 to 7.31 | 1.54 | 0.15 | 0.898 | O 68% |
| 30 | 7.23 to 7.67 | 0.99 | 0.13 | 0.890 | O 77% |
| 31 | 7.43 to 8.00 | 0.94 | 0.17 | 0.882 | O 79% |
| 32 | 7.88 to 8.21 | 1.19 | 0.19 | 0.872 | O 70% |
| 33 | 8.13 to 8.45 | 1.17 | 0.15 | 0.865 | O 70% |
| 34 | 8.34 to 8.74 | 1.27 | 0.12 | 0.859 | O 70% |
| 35 | 8.62 to 8.98 | 1.31 | 0.16 | 0.851 | O 77% |
| 36 | 8.87 to 9.26 | 1.26 | 0.07 | 0.843 | O 82% |
| 37 | 9.29 to 9.88 | 1.04 | 0.15 | 0.825 | O 71% |
| 38 | 9.68 to 10.08 | 0.98 | 0.07 | 0.815 | O 80% |
| 39 | 10.10 to 10.47 | 1.08 | 0.08 | 0.801 | O 87% |
| 40 | 10.31 to 10.71 | 1.05 | 0.11 | 0.794 | O 85% |
| 41 | 10.63 to 11.16 | 1.09 | 0.06 | 0.785 | O 84% |
| 42 | 10.87 to 11.65 | 1.10 | 0.10 | 0.768 | O 74% |
| 43 | 11.55 to 11.90 | 1.06 | 0.06 | 0.750 | O 54% |
| 44 | 11.93 to 12.23 | 1.01 | 0.12 | 0.738 | O 47% |
| 45 | 12.16 to 13.17 | 1.08 | 0.14 | 0.725 | O 48% |
| 46 | 12.64 to 13.31 | 1.08 | 0.06 | 0.709 | O 45% |
| 47 | 13.13 to 14.66 | 0.92 | 0.09 | 0.683 | Cr 50% |
| 48 | 13.46 to 15.12 | 0.95 | 0.07 | 0.672 | Cr 49% |
| 49 | 16.90 to 17.05 | 0.46 | 0.01 | 0.559 | O 95% |
| 50 | 16.98 to 17.08 | 0.46 | 0.01 | 0.557 | O 94% |
| 51 | 17.13 to 17.33 | 0.44 | 0.01 | 0.550 | O 94% |
| 52 | 17.27 to 17.38 | 0.46 | 0.01 | 0.547 | O 95% |
| 53 | 19.84 to 20.22 | 0.42 | 0.01 | 0.455 | O 90% |
| 54 | 20.04 to 20.34 | 0.45 | 0.01 | 0.449 | O 91% |
| 55 | 20.51 to 20.74 | 0.44 | 0.01 | 0.433 | O 93% |
| 56 | 20.79 to 21.11 | 0.45 | 0.01 | 0.424 | O 93% |
| 57 | 22.10 to 22.52 | 0.02 | 0.01 | 0.383 | B 78% |
| 58 | 22.13 to 22.68 | 0.04 | 0.01 | 0.376 | B 76% |
| 59 | 22.71 to 23.10 | 0.05 | 0.00 | 0.363 | B 76% |
| 60 | 22.88 to 23.12 | 0.07 | 0.01 | 0.358 | B 75% |
| 61 | 27.54 to 27.60 | 0.40 | 0.00 | 0.242 | O 99% |
| 62 | 27.60 to 27.64 | 0.39 | 0.00 | 0.241 | O 99% |
| 63 | 27.75 to 27.80 | 0.39 | 0.00 | 0.238 | O 99% |
| 64 | 27.78 to 27.82 | 0.39 | 0.00 | 0.237 | O 99% |
| 65 | 35.07 to 35.29 | 0.41 | 0.01 | 0.115 | B 72% |
| 66 | 35.16 to 35.48 | 0.40 | 0.01 | 0.113 | B 72% |
| 67 | 35.53 to 36.29 | 0.43 | 0.01 | 0.107 | B 72% |
| 68 | 35.61 to 36.85 | 0.42 | 0.01 | 0.102 | B 71% |
| 69 | 39.12 to 39.37 | 0.50 | 0.01 | 0.075 | B 75% |
| 70 | 39.26 to 39.51 | 0.46 | 0.01 | 0.073 | B 75% |
| 71 | 39.48 to 42.19 | 0.44 | 0.02 | 0.064 | B 74% |
| 72 | 41.02 to 42.41 | 0.41 | 0.01 | 0.056 | B 74% |

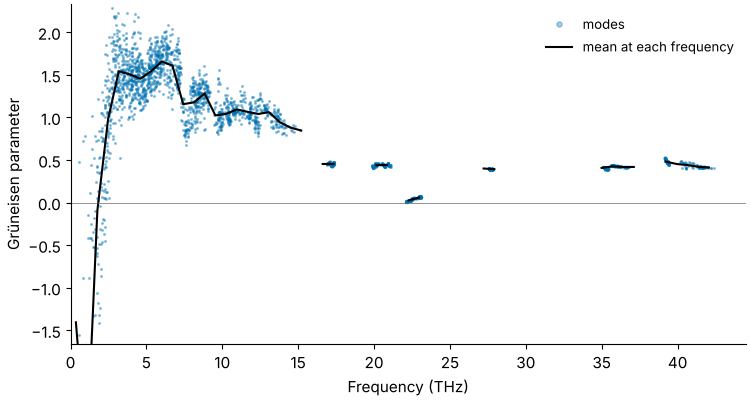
The volume Grüneisen parameters of 2,500 modes of S4 picked at random from the mesh, of which 26 lie outside the plot. A positive one softens as the crystal swells. Modes with a negative one hold 3.6% of the heat capacity at 300 K.

#### Expansion to first order

Warming at a fixed cell builds up a thermal pressure, positive in compression, whose slope with temperature is Σ c·γᵢ/V over the modes, where c is a mode's heat capacity. Letting the cell yield turns that into α = S·Σ c·γ/V. At 300 K, Cv = 2.0822 k per atom and V = 13.706 Å³ per atom, so Cv/V = 2.0975 MPa/K.

| Direction | γ, weighted by heat capacity | Thermal pressure's slope (MPa/K) | α (10⁻⁶/K) |
| --- | --- | --- | --- |
| xx | 1.254 | 2.630 | 21.62 |
| yy | 0.851 | 1.785 | 7.36 |
| zz | 1.064 | 2.232 | 6.23 |
| yz | 0.000 | 0.000 | 0.00 |
| xz | −0.233 | −0.490 | −19.26 |
| xy | 0.000 | 0.000 | 0.00 |

The first three add up to a volume coefficient of 35.2×10⁻⁶/K, and the shears are engineering strains. The tensor's principal values are 1.6, 7.4, 26.2×10⁻⁶/K. Zero-point motion alone swells the static cell by 0.94% in volume. The heat capacity at constant pressure adds T·V·α·C·α, which is 0.0278 k per atom at 300 K.

| T (K) | γ = αBV/Cv | α along a (10⁻⁶/K) | along b | along c | α volume | Volume over the static one (%) | Cp (J/(K mol of atoms)) |
| --- | --- | --- | --- | --- | --- | --- | --- |
| 30 | 0.249 | 2.56 | −2.15 | 2.65 | 0.65 | 0.940 | 1.324 |
| 40 | 0.654 | 4.68 | −2.20 | 4.01 | 3.04 | 0.942 | 2.357 |
| 50 | 0.861 | 6.77 | −1.85 | 5.23 | 5.88 | 0.946 | 3.464 |
| 75 | 1.071 | 11.11 | −0.13 | 7.37 | 12.89 | 0.970 | 6.118 |
| 100 | 1.131 | 14.21 | 1.68 | 8.63 | 18.59 | 1.009 | 8.368 |
| 125 | 1.142 | 16.37 | 3.15 | 9.51 | 22.91 | 1.062 | 10.221 |
| 150 | 1.135 | 17.89 | 4.28 | 10.18 | 26.16 | 1.123 | 11.761 |
| 200 | 1.102 | 19.79 | 5.80 | 11.19 | 30.56 | 1.266 | 14.194 |
| 250 | 1.064 | 20.90 | 6.73 | 11.91 | 33.33 | 1.426 | 16.057 |
| 300 | 1.031 | 21.62 | 7.36 | 12.43 | 35.20 | 1.598 | 17.544 |
| 350 | 1.004 | 22.10 | 7.80 | 12.84 | 36.55 | 1.777 | 18.755 |
| 400 | 0.982 | 22.46 | 8.13 | 13.16 | 37.57 | 1.963 | 19.755 |
| 450 | 0.964 | 22.72 | 8.39 | 13.42 | 38.35 | 2.152 | 20.586 |
| 500 | 0.949 | 22.92 | 8.59 | 13.64 | 38.97 | 2.346 | 21.282 |
| 600 | 0.928 | 23.20 | 8.88 | 13.96 | 39.88 | 2.740 | 22.367 |
| 700 | 0.914 | 23.38 | 9.08 | 14.18 | 40.49 | 3.142 | 23.165 |
| 800 | 0.904 | 23.51 | 9.21 | 14.35 | 40.92 | 3.550 | 23.770 |
| 900 | 0.896 | 23.60 | 9.31 | 14.47 | 41.23 | 3.960 | 24.246 |
| 1000 | 0.891 | 23.66 | 9.38 | 14.56 | 41.46 | 4.374 | 24.632 |

Under 30 K the mesh is too coarse for the few modes that count.

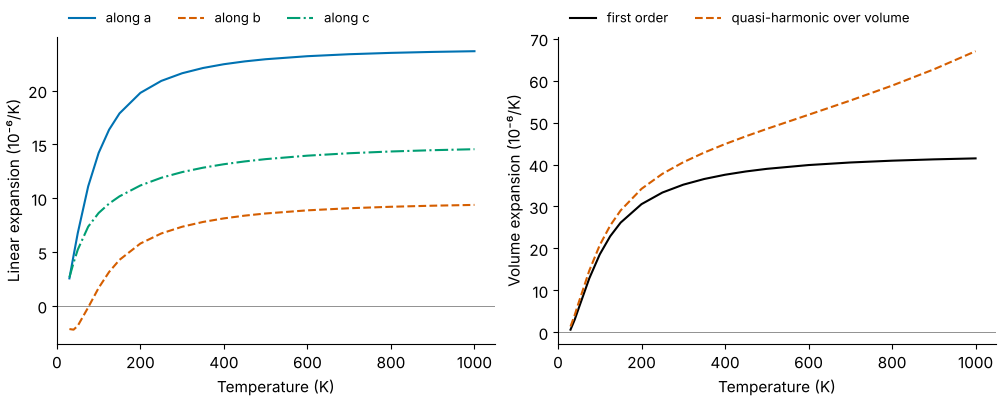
The coefficients of thermal expansion of S4, along the conventional cell's axes to first order (left) and of its volume (right). The quasi-harmonic curve ends where its least free energy leaves the volumes in the fit, or at 1,000 K.

#### The quasi-harmonic approximation over volume

At each of these volumes the cell's shape and the atoms were relaxed in the static potential, and the phonons were calculated again. Energies are in meV per atom, the static one being measured from the static minimum.

| Change (%) | Volume (Å³/atom) | Static energy | Static pressure (GPa) | Lowest mode (THz) | Mean (THz) | Phonons' free energy at 0 K | 300 K | 600 K | 900 K | In the fit |
| --- | --- | --- | --- | --- | --- | --- | --- | --- | --- | --- |
| −3.5 | 13.226 | 3.46 | 2.389 | 0.45i | 13.870 | 86.04 | 57.60 | −24.88 | −141.89 | no |
| −2.0 | 13.432 | 1.10 | 1.307 | 0.31 | 13.745 | 85.27 | 56.41 | −26.89 | −144.80 | yes |
| −1.0 | 13.569 | 0.27 | 0.634 | 0.31 | 13.663 | 84.76 | 55.61 | −28.25 | −146.75 | yes |
| 0.0 | 13.706 | 0.00 | 0.000 | 0.32 | 13.582 | 84.26 | 54.78 | −29.67 | −148.80 | yes |
| 1.0 | 13.843 | 0.26 | −0.595 | 0.31 | 13.503 | 83.77 | 53.93 | −31.12 | −150.90 | yes |
| 2.0 | 13.980 | 1.01 | −1.154 | 0.31 | 13.427 | 83.29 | 53.09 | −32.59 | −153.03 | yes |
| 3.5 | 14.186 | 2.99 | −1.923 | 0.31 | 13.315 | 82.60 | 51.78 | −34.88 | −156.36 | yes |
| 5.0 | 14.391 | 5.91 | −2.611 | 0.30 | 13.209 | 81.94 | 50.50 | −37.14 | −159.66 | yes |
| 7.0 | 14.665 | 11.08 | −3.412 | 0.29 | 13.076 | 81.12 | 48.80 | −40.18 | −164.10 | yes |
| 9.5 | 15.008 | 19.29 | −4.236 | 0.28 | 12.925 | 80.18 | 46.72 | −43.94 | −169.60 | yes |

Modes that are imaginary or under 0.1 THz are left out of the sums, and take their entropy with them. So the fit uses the longest run of volumes round the static one in which a real lowest mode keeps a third of its frequency, the share that is left out changes by under 0.05%, the cell relaxed, and the results lie on smooth curves.

The static energy is fitted by a third-order Birch–Murnaghan curve, which gives the calculated pressures within 0.03 GPa, and the phonons' free energy by a parabola, which misses it at 300 K by at most 0.034 meV per atom. Their sum F is least at the equilibrium volume. There B = V·∂²F/∂V², α = (∂s/∂V)/B with s the entropy, and Cp = Cv + T·V·B·α².

| T (K) | Volume (Å³/atom) | B (GPa) | α volume (10⁻⁶/K) | The same to first order | Cp (J/(K mol of atoms)) |
| --- | --- | --- | --- | --- | --- |
| 0 | 13.8346 | 60.2 | 0.0 | 0.0 | 0.000 |
| 50 | 13.8357 | 60.0 | 7.2 | 5.9 | 3.537 |
| 75 | 13.8393 | 59.7 | 14.7 | 12.9 | 6.212 |
| 100 | 13.8456 | 59.3 | 20.8 | 18.6 | 8.465 |
| 125 | 13.8539 | 58.9 | 25.5 | 22.9 | 10.314 |
| 150 | 13.8633 | 58.5 | 29.1 | 26.2 | 11.849 |
| 200 | 13.8854 | 57.6 | 34.2 | 30.6 | 14.274 |
| 250 | 13.9102 | 56.7 | 37.8 | 33.3 | 16.134 |
| 300 | 13.9374 | 55.8 | 40.5 | 35.2 | 17.622 |
| 350 | 13.9666 | 54.8 | 42.9 | 36.6 | 18.841 |
| 400 | 13.9973 | 53.9 | 44.9 | 37.6 | 19.850 |
| 450 | 14.0296 | 52.9 | 46.7 | 38.4 | 20.696 |
| 500 | 14.0631 | 51.9 | 48.5 | 39.0 | 21.410 |
| 600 | 14.1336 | 49.8 | 51.9 | 39.9 | 22.545 |
| 700 | 14.2097 | 47.7 | 55.2 | 40.5 | 23.413 |
| 800 | 14.2909 | 45.5 | 58.8 | 40.9 | 24.114 |
| 900 | 14.3780 | 43.3 | 62.7 | 41.2 | 24.716 |
| 1000 | 14.4713 | 41.0 | 67.0 | 41.5 | 25.266 |

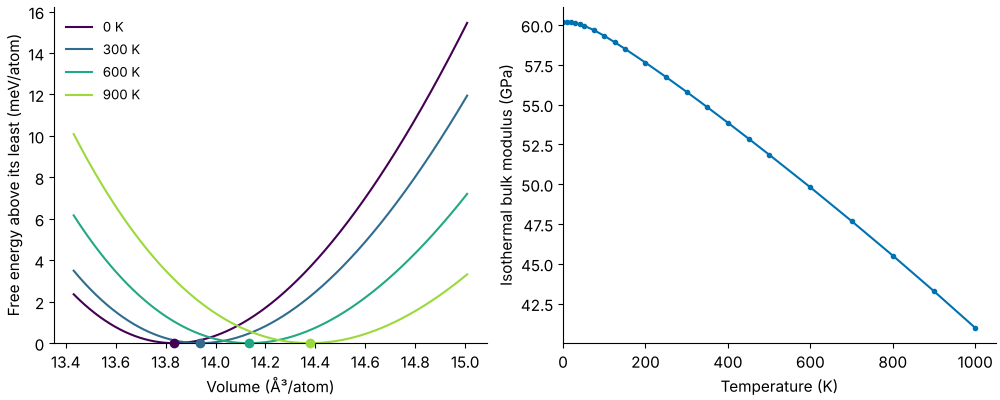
The fitted quasi-harmonic free energy of S4 against volume, each curve measured from its own lowest value, with a dot on each minimum that lies inside the range (left). The bulk modulus is the curvature at the minimum (right).

#### Error bars

The first-order calculation was repeated with a supercell of 1344 atoms, a mesh of 8×6×6 and strains of ±1.0%. Its lowest mode is 0.30 THz. At 300 K the two runs give the following.

| Run | α along a (10⁻⁶/K) | along b | along c | α volume | γ = αBV/Cv | Static B (GPa) | Cp (J/(K mol of atoms)) | Entropy (J/(K mol of atoms)) |
| --- | --- | --- | --- | --- | --- | --- | --- | --- |
| Main | 21.62 | 7.36 | 12.43 | 35.20 | 1.03 | 61.46 | 17.54 | 19.80 |
| Repeated | 21.46 | 7.30 | 12.65 | 35.12 | 1.03 | 61.49 | 17.54 | 19.80 |

The fit over volume was repeated without an outer volume.

| Fit | B (GPa) | α volume (10⁻⁶/K) |
| --- | --- | --- |
| All volumes | 55.79 | 40.55 |
| Without the smallest | 56.20 | 40.74 |
| Without the largest | 55.27 | 40.91 |

| Value | Source | Arithmetic | Change |
| --- | --- | --- | --- |
| Volume expansion, first order (10⁻⁶/K) | supercell, mesh and strain | 35.12 − 35.20 | −0.08 |
| Volume expansion, first order (10⁻⁶/K) | the two theories | 40.55 − 35.20 | 5.35 |
| Volume expansion, quasi-harmonic over volume (10⁻⁶/K) | the two theories | 35.20 − 40.55 | −5.35 |
| Volume expansion, quasi-harmonic over volume (10⁻⁶/K) | the fit's range | 40.91 − 40.55 | 0.36 |
| Grüneisen parameter, αBV/Cv | supercell, mesh and strain | 1.03 − 1.03 | 0.00 |
| Grüneisen parameter, αBV/Cv | the two theories | 5.35 × 0.0293, which is BV/Cv in 10⁶ K | 0.16 |
| Cp (J/(K mol of atoms)) | supercell, mesh and strain | 17.54 − 17.54 | 0.00 |
| Cp (J/(K mol of atoms)) | the expansion's bar | 2 × 5.35/35.20 × 0.23, which is Cp − Cv | 0.07 |
| Vibrational entropy (J/(K mol of atoms)) | supercell, mesh and strain | 19.80 − 19.80 | 0.00 |
| Static bulk modulus (GPa) | supercell, mesh and strain | 61.49 − 61.46 | 0.03 |
| Bulk modulus, quasi-harmonic over volume (GPa) | the fit's range | 55.27 − 55.79 | −0.52 |

A value's bar is the root of the sum of the squares of its changes, and at least one in the last place that is printed.

### The polymorph's values

| At 300 K | Value | Error bar | The bar covers |
| --- | --- | --- | --- |
| Volume expansion, first order (10⁻⁶/K) | 35.2 | ±5.4 | supercell, mesh and strain; the two theories |
| Volume expansion, quasi-harmonic over volume (10⁻⁶/K) | 40.5 | ±5.4 | the two theories; the fit's range |
| Grüneisen parameter, αBV/Cv | 1.03 | ±0.16 | supercell, mesh and strain; the two theories |
| Cp (J/(K mol of atoms)) | 17.54 | ±0.07 | supercell, mesh and strain; the expansion's bar |
| Vibrational entropy (J/(K mol of atoms)) | 19.80 | ±0.01 | supercell, mesh and strain |
| Static bulk modulus (GPa) | 61.5 | ±0.1 | supercell, mesh and strain |
| Bulk modulus, quasi-harmonic over volume (GPa) | 55.8 | ±0.5 | the fit's range |
| Cp (J/(g K)) | 0.734 | ±0.003 | supercell, mesh and strain; the expansion's bar |
| Debye temperature of the hot limit, from the mean square frequency (K) | 1090 | not calculated | nothing |

The linear expansion of S4 at 300 K, to first order and in 10⁻⁶/K, is:

| Run | Along a | Along b | Along c | Least principal value | Middle | Greatest |
| --- | --- | --- | --- | --- | --- | --- |
| Main | 21.6 | 7.4 | 12.4 | 1.6 | 7.4 | 26.2 |
| Repeated with other settings | 21.5 | 7.3 | 12.6 | 1.5 | 7.3 | 26.3 |

As a test, six supercells were drawn from the harmonic phonons' own distribution of displacements, with zero-point motion. This is the rms force that the harmonic constants miss in them, as a share of the whole, at the first of 100, 300 and 600 K where it passes 40%. The test's supercell is smaller than the phonons', and has harmonic constants of its own. A large share need not shift an element's mean frequency much.

| T (K) | All atoms of S4 | B | O | K | Cr |
| --- | --- | --- | --- | --- | --- |
| 600 | 30% | 24% | 33% | 43% | 27% |

No bar covers anharmonicity beyond the quasi-harmonic level or the functional's error. The potential has no spins, so magnetic order, its heat capacity and its coupling to the lattice are left out. For K in S4 43% of the rms force isn't harmonic at 600 K, so that element's motion is rough from there. No separate long-range electric term is added to the phonons, so the splitting of longitudinal from transverse optical modes is missing at Γ and rough near it. Values above room temperature assume that the phase survives.

## Thermal conductivity of the lattice of polymorph S4

The phonons here are calculated in the learned interatomic potential that was used for the structure search.

Phonons carry heat in two ways. Each mode travels as a particle until it is scattered, which gives κ = Σ c·v·v·τ/V from its heat capacity c, group velocity v and lifetime τ. Where branches lie closer together than their widths, heat also passes between them like a wave. That second part, the coherence, comes from the terms of the Green–Kubo formula that join two different branches at one wave vector, each weighted by a Lorentzian of their difference in frequency with the sum of their widths. It is negligible in simple crystals, but its share grows with temperature, and it can dominate in large or soft cells. Both need the modes' widths, and so the cubic part of the energy.

### Polymorph S4

The structure (24 atoms in the primitive cell) is at rest in the potential, and its harmonic constants come from a supercell of 2808 atoms.

#### How anharmonic it is

Six supercells were drawn at each temperature from the harmonic phonons' own distribution of displacements, with zero-point motion and without modes under 0.3 THz. The measure is the rms of the force that the harmonic constants miss, over the rms of the whole force. The test's supercell is smaller than the phonons', and has harmonic constants of its own. Perturbation theory is taken here to be rough where that passes 0.4.

| T (K) | All atoms | B | O | K | Cr |
| --- | --- | --- | --- | --- | --- |
| 100 | 0.194 | 0.190 | 0.201 | 0.201 | 0.160 |
| 300 | 0.240 | 0.214 | 0.259 | 0.305 | 0.222 |
| 600 | 0.305 | 0.240 | 0.334 | 0.434 | 0.272 |

#### Third-order force constants

Each atom of the primitive cell was moved by ±0.03 Å along each axis, together with each atom within 5.45 Å of it, in a supercell of 120 atoms. That took 42,264 supercells. From the force F on a third atom, Φ = −[F(+,+) − F(+,−) − F(−,+) + F(−,−)]/(4h²), where h is the step. The constants were kept for the 30,294 ordered sets of three atoms, the first in the primitive cell, that all lie within that range of one another. They should not depend on the order of the three, and averaging over the orders changed them by 0.28%. They should also sum to zero over any one atom, since moving the whole crystal costs nothing. The cut-off breaks that rule slightly, and restoring it changed them by 0.33%.

#### Widths

A mode decays into two others, or merges with one, at a rate given by the golden rule, and its width is that rate over 2π. The sum runs over a mesh of 210 wave vectors, of which 72 are distinct, with tetrahedra for the conservation of energy. Natural isotopes add a width that doesn't depend on temperature. Widths here are full widths in THz, and a lifetime is τ = 1/(2π × width). These are the optical modes at Γ. The rule fails for a mode that is wider than its frequency, and overstates the isotopes' width in a flat branch. No separate long-range electric term is added to the phonons, so the splitting of longitudinal from transverse optical modes is missing at Γ and rough near it.

| Mode | THz | Width at 100 K | 300 K | 600 K | From isotopes | Lifetime at 300 K (ps) |
| --- | --- | --- | --- | --- | --- | --- |
| 4 | 0.91 | 0.0262 | 0.0967 | 0.1981 | 0.0000 | 1.65 |
| 5 | 2.13 | 0.0347 | 0.1322 | 0.2719 | 0.0001 | 1.20 |
| 6 | 2.16 | 0.0445 | 0.1570 | 0.3207 | 0.0003 | 1.01 |
| 7 | 2.82 | 0.0308 | 0.1185 | 0.2467 | 0.0004 | 1.34 |
| 8 | 2.89 | 0.0450 | 0.1661 | 0.3404 | 0.0007 | 0.954 |
| 9 | 2.95 | 0.0430 | 0.1675 | 0.3474 | 0.0004 | 0.948 |
| 10 | 3.17 | 0.0612 | 0.2228 | 0.4566 | 0.0006 | 0.713 |
| 11 | 3.45 | 0.0494 | 0.1879 | 0.3877 | 0.0007 | 0.844 |
| 12 | 3.98 | 0.0350 | 0.1265 | 0.2603 | 0.0007 | 1.25 |
| 13 | 4.13 | 0.0575 | 0.1994 | 0.4068 | 0.0005 | 0.796 |
| 14 | 4.28 | 0.0679 | 0.2305 | 0.4689 | 0.0011 | 0.687 |
| 15 | 4.60 | 0.0715 | 0.2374 | 0.4835 | 0.0011 | 0.667 |
| 16 | 4.64 | 0.0630 | 0.1937 | 0.3904 | 0.0009 | 0.818 |
| 17 | 4.83 | 0.0455 | 0.1469 | 0.2982 | 0.0015 | 1.07 |
| 18 | 4.94 | 0.0569 | 0.1839 | 0.3729 | 0.0010 | 0.861 |
| 19 | 5.05 | 0.0372 | 0.1242 | 0.2535 | 0.0010 | 1.27 |
| 20 | 5.34 | 0.0749 | 0.2382 | 0.4820 | 0.0013 | 0.665 |
| 21 | 5.51 | 0.1004 | 0.3031 | 0.6104 | 0.0007 | 0.524 |
| 22 | 5.54 | 0.0601 | 0.2003 | 0.4086 | 0.0008 | 0.791 |
| 23 | 5.78 | 0.0907 | 0.2871 | 0.5812 | 0.0012 | 0.552 |
| 24 | 5.83 | 0.0803 | 0.2452 | 0.4944 | 0.0008 | 0.647 |
| 25 | 6.21 | 0.0722 | 0.2235 | 0.4515 | 0.0007 | 0.710 |
| 26 | 6.37 | 0.0761 | 0.2372 | 0.4803 | 0.0011 | 0.668 |
| 27 | 6.70 | 0.0826 | 0.2419 | 0.4855 | 0.0011 | 0.655 |
| 28 | 7.00 | 0.1095 | 0.3173 | 0.6387 | 0.0044 | 0.495 |
| 29 | 7.26 | 0.0962 | 0.2776 | 0.5587 | 0.0004 | 0.573 |
| 30 | 7.68 | 0.0990 | 0.2713 | 0.5421 | 0.0008 | 0.585 |
| 31 | 7.80 | 0.0979 | 0.2804 | 0.5651 | 0.0011 | 0.565 |
| 32 | 7.81 | 0.0885 | 0.2467 | 0.4935 | 0.0012 | 0.642 |
| 33 | 8.13 | 0.0999 | 0.2811 | 0.5667 | 0.0011 | 0.564 |
| 34 | 8.36 | 0.0973 | 0.2791 | 0.5660 | 0.0019 | 0.566 |
| 35 | 8.60 | 0.1081 | 0.3037 | 0.6100 | 0.0013 | 0.522 |
| 36 | 9.01 | 0.0748 | 0.1971 | 0.3912 | 0.0031 | 0.795 |
| 37 | 9.77 | 0.0775 | 0.2508 | 0.5194 | 0.0017 | 0.630 |
| 38 | 10.02 | 0.1276 | 0.3460 | 0.6963 | 0.0015 | 0.458 |
| 39 | 10.21 | 0.0874 | 0.2631 | 0.5514 | 0.0021 | 0.600 |
| 40 | 10.45 | 0.0938 | 0.3473 | 0.7848 | 0.0049 | 0.452 |
| 41 | 10.89 | 0.1566 | 0.3823 | 0.7508 | 0.0005 | 0.416 |
| 42 | 11.27 | 0.1105 | 0.3214 | 0.6526 | 0.0013 | 0.493 |
| 43 | 11.84 | 0.0986 | 0.2650 | 0.5409 | 0.0054 | 0.589 |
| 44 | 12.19 | 0.0815 | 0.2217 | 0.4485 | 0.0192 | 0.661 |
| 45 | 12.22 | 0.0730 | 0.1972 | 0.3974 | 0.0011 | 0.803 |
| 46 | 12.92 | 0.0872 | 0.2075 | 0.4115 | 0.0137 | 0.720 |
| 47 | 13.14 | 0.0744 | 0.1842 | 0.3690 | 0.0058 | 0.838 |
| 48 | 13.44 | 0.0864 | 0.2362 | 0.4805 | 0.0116 | 0.642 |
| 49 | 16.92 | 0.1021 | 0.2183 | 0.4238 | 0.0236 | 0.658 |
| 50 | 16.98 | 0.0621 | 0.1451 | 0.2867 | 0.0152 | 0.993 |
| 51 | 17.14 | 0.1217 | 0.2392 | 0.4551 | 0.0043 | 0.653 |
| 52 | 17.31 | 0.0710 | 0.1589 | 0.3162 | 0.0448 | 0.781 |
| 53 | 19.93 | 0.0958 | 0.1706 | 0.3129 | 0.0207 | 0.832 |
| 54 | 20.33 | 0.2158 | 0.3626 | 0.6540 | 0.0004 | 0.438 |
| 55 | 20.51 | 0.2136 | 0.3568 | 0.6425 | 0.0000 | 0.446 |
| 56 | 21.12 | 0.2584 | 0.4017 | 0.7091 | 0.0000 | 0.396 |
| 57 | 22.09 | 0.0237 | 0.0442 | 0.0831 | 0.0000 | 3.60 |
| 58 | 22.14 | 0.0285 | 0.0514 | 0.0946 | 1.5119 | 0.102 |
| 59 | 23.01 | 0.0249 | 0.0427 | 0.0791 | 0.9127 | 0.167 |
| 60 | 23.11 | 0.0163 | 0.0292 | 0.0538 | 0.2424 | 0.586 |
| 61 | 27.54 | 0.0194 | 0.0495 | 0.1196 | 0.0000 | 3.22 |
| 62 | 27.62 | 0.0256 | 0.0540 | 0.1166 | 0.3356 | 0.408 |
| 63 | 27.80 | 0.0892 | 0.1405 | 0.2689 | 0.1556 | 0.538 |
| 64 | 27.80 | 0.0651 | 0.1011 | 0.1876 | 0.2617 | 0.439 |
| 65 | 35.11 | 0.0605 | 0.1294 | 0.2523 | the rule fails | none |
| 66 | 35.15 | 0.0535 | 0.1109 | 0.2144 | the rule fails | none |
| 67 | 35.56 | 0.0278 | 0.0643 | 0.1291 | 0.4028 | 0.341 |
| 68 | 35.57 | 0.0271 | 0.0630 | 0.1269 | 0.5905 | 0.244 |
| 69 | 39.13 | 0.0793 | 0.1740 | 0.3284 | the rule fails | none |
| 70 | 39.29 | 0.1017 | 0.1914 | 0.3459 | the rule fails | none |
| 71 | 39.42 | 0.1094 | 0.1953 | 0.3451 | 3.3547 | 0.0448 |
| 72 | 42.42 | 0.0980 | 0.1696 | 0.2924 | 0.0013 | 0.931 |

Over the whole mesh at 300 K, with the branches numbered by frequency and the means weighted by heat capacity:

| Branch | Mean THz | Heat capacity (kJ/(m³ K)) | Mean speed (km/s) | Mean width (THz) | Particle conductivity (mW/(m K)) |
| --- | --- | --- | --- | --- | --- |
| 1 | 1.26 | 41.6 | 1.316 | 0.0933 | 98.9 |
| 2 | 1.75 | 41.5 | 1.462 | 0.0730 | 171.7 |
| 3 | 2.05 | 41.4 | 1.280 | 0.0907 | 55.7 |
| 4 | 2.26 | 41.5 | 1.289 | 0.1051 | 85.4 |
| 5 | 2.47 | 41.4 | 1.035 | 0.1328 | 24.5 |
| 6 | 2.70 | 41.3 | 0.983 | 0.1479 | 22.0 |
| 7 | 2.93 | 41.2 | 0.805 | 0.1467 | 14.9 |
| 8 | 3.12 | 41.1 | 0.708 | 0.1485 | 9.8 |
| 9 | 3.30 | 41.0 | 0.762 | 0.1529 | 13.3 |
| 10 | 3.48 | 40.9 | 0.864 | 0.1493 | 14.4 |
| 11 | 3.69 | 40.8 | 0.761 | 0.1502 | 10.9 |
| 12 | 3.89 | 40.6 | 0.682 | 0.1534 | 9.1 |
| 13 | 4.06 | 40.5 | 0.556 | 0.1760 | 5.1 |
| 14 | 4.22 | 40.4 | 0.603 | 0.1633 | 6.0 |
| 15 | 4.39 | 40.3 | 0.751 | 0.1669 | 9.1 |
| 16 | 4.57 | 40.2 | 0.743 | 0.1866 | 7.9 |
| 17 | 4.74 | 40.0 | 0.701 | 0.1734 | 7.5 |
| 18 | 4.90 | 39.9 | 0.642 | 0.1839 | 5.7 |
| 19 | 5.10 | 39.7 | 0.562 | 0.1890 | 4.8 |
| 20 | 5.25 | 39.6 | 0.633 | 0.2169 | 4.9 |
| 21 | 5.40 | 39.5 | 0.514 | 0.2381 | 3.2 |
| 22 | 5.60 | 39.3 | 0.534 | 0.2284 | 3.2 |
| 23 | 5.75 | 39.1 | 0.478 | 0.2558 | 2.4 |
| 24 | 5.89 | 39.0 | 0.526 | 0.2477 | 3.0 |
| 25 | 6.05 | 38.8 | 0.623 | 0.2468 | 4.5 |
| 26 | 6.31 | 38.6 | 0.594 | 0.2456 | 3.9 |
| 27 | 6.54 | 38.3 | 0.591 | 0.2437 | 3.5 |
| 28 | 6.88 | 38.0 | 0.615 | 0.2959 | 3.7 |
| 29 | 7.14 | 37.7 | 0.426 | 0.3019 | 1.4 |
| 30 | 7.44 | 37.3 | 0.600 | 0.2833 | 3.1 |
| 31 | 7.71 | 37.0 | 0.690 | 0.2824 | 4.2 |
| 32 | 8.08 | 36.6 | 0.496 | 0.2784 | 2.1 |
| 33 | 8.30 | 36.3 | 0.498 | 0.3002 | 1.9 |
| 34 | 8.52 | 36.0 | 0.634 | 0.2769 | 3.7 |
| 35 | 8.78 | 35.7 | 0.511 | 0.2563 | 2.6 |
| 36 | 9.03 | 35.4 | 0.484 | 0.2544 | 2.6 |
| 37 | 9.60 | 34.6 | 0.786 | 0.2361 | 5.7 |
| 38 | 9.90 | 34.2 | 0.612 | 0.2841 | 3.3 |
| 39 | 10.31 | 33.6 | 0.460 | 0.3276 | 1.6 |
| 40 | 10.50 | 33.3 | 0.549 | 0.3459 | 2.5 |
| 41 | 10.79 | 32.9 | 0.518 | 0.3069 | 2.8 |
| 42 | 11.28 | 32.2 | 1.108 | 0.2580 | 10.2 |
| 43 | 11.77 | 31.5 | 0.429 | 0.2614 | 1.5 |
| 44 | 12.12 | 31.0 | 0.443 | 0.2190 | 1.9 |
| 45 | 12.46 | 30.4 | 0.954 | 0.2378 | 9.3 |
| 46 | 12.91 | 29.8 | 0.735 | 0.2274 | 5.0 |
| 47 | 13.62 | 28.7 | 1.531 | 0.2428 | 19.4 |
| 48 | 13.93 | 28.2 | 1.645 | 0.2733 | 22.9 |
| 49 | 16.98 | 23.5 | 0.172 | 0.2301 | 0.2 |
| 50 | 17.03 | 23.4 | 0.099 | 0.2622 | 0.1 |
| 51 | 17.23 | 23.1 | 0.228 | 0.2783 | 0.3 |
| 52 | 17.33 | 22.9 | 0.125 | 0.2372 | 0.1 |
| 53 | 19.96 | 19.1 | 0.346 | 0.2112 | 0.8 |
| 54 | 20.16 | 18.8 | 0.330 | 0.3226 | 0.4 |
| 55 | 20.64 | 18.2 | 0.261 | 0.3867 | 0.2 |
| 56 | 20.92 | 17.8 | 0.342 | 0.5271 | 0.3 |
| 57 | 22.22 | 16.1 | 0.422 | 0.8048 | 0.3 |
| 58 | 22.45 | 15.8 | 0.653 | 0.6206 | 0.8 |
| 59 | 22.88 | 15.2 | 0.481 | 0.8410 | 0.3 |
| 60 | 23.05 | 15.0 | 0.217 | 1.5309 | 0.0 |
| 61 | 27.57 | 10.2 | 0.074 | 0.1951 | 0.0 |
| 62 | 27.62 | 10.1 | 0.055 | 0.3055 | 0.0 |
| 63 | 27.77 | 10.0 | 0.066 | 0.2956 | 0.0 |
| 64 | 27.80 | 10.0 | 0.068 | 0.3082 | 0.0 |
| 65 | 35.14 | 4.8 | 0.210 | the rule fails | 0.0 |
| 66 | 35.31 | 4.7 | 0.426 | the rule fails | 0.0 |
| 67 | 35.82 | 4.5 | 0.777 | 1.3249 | 0.1 |
| 68 | 36.25 | 4.3 | 1.352 | 0.8547 | 0.9 |
| 69 | 39.21 | 3.1 | 0.249 | the rule fails | 0.0 |
| 70 | 39.37 | 3.1 | 0.280 | the rule fails | 0.0 |
| 71 | 40.64 | 2.7 | 2.681 | 0.6330 | 2.4 |
| 72 | 41.73 | 2.4 | 1.318 | 0.9267 | 0.3 |

The heat capacity comes to 2.10 MJ/(m³ K), and the last column to 0.724 W/(m K). The mean mode moves at 0.68 km/s and has a width of 0.27 THz, against a mean spacing between branches of 42.41/72 = 0.59 THz. Weighted by the particle conductivity, the median speed is 1.99 km/s, the median lifetime 1.7 ps and the median mean free path 3.1 nm.

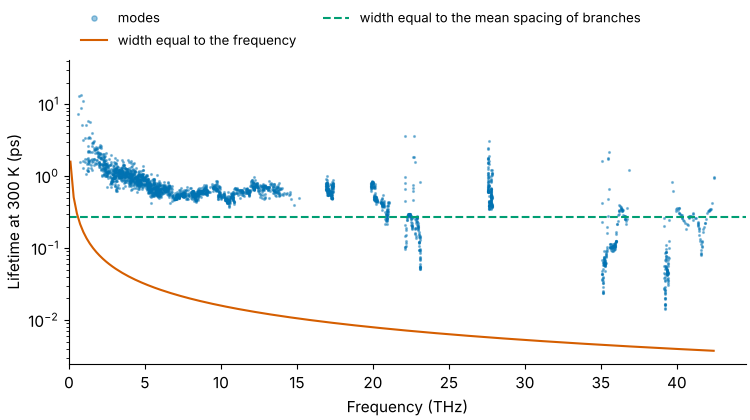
The lifetimes at 300 K of 2,500 modes of S4, picked at random from the mesh's distinct wave vectors. Modes below the dashed line overlap their neighbours, as do some above it where branches crowd. Below the solid line a mode would hardly oscillate, and none of those drawn lies there. The short lifetimes in flat branches from 35.1 THz up are probably artefacts of the rule for isotopes, which fails there.

#### The conductivity

Conductivities are in W/(m K). x, y and z are the Cartesian axes in which the conventional cell's unit vectors are a = (1.000, 0.000, 0.000), b = (0.000, 1.000, 0.000), c = (−0.273, 0.000, 0.962).

| T (K) | xx | yy | zz | yz | xz | xy | Mean as particles | Mean between branches | Mean in total | Width ÷ frequency, capped at 100%, mean by heat capacity |
| --- | --- | --- | --- | --- | --- | --- | --- | --- | --- | --- |
| 50 | 5.318 | 4.075 | 5.936 | 0.000 | 0.267 | 0.000 | 5.071 | 0.039 | 5.110 | 0.5% |
| 100 | 2.349 | 1.638 | 2.772 | 0.000 | 0.173 | 0.000 | 2.094 | 0.159 | 2.253 | 1.3% |
| 150 | 1.649 | 1.152 | 2.106 | 0.000 | 0.151 | 0.000 | 1.377 | 0.259 | 1.636 | 1.9% |
| 200 | 1.349 | 0.963 | 1.829 | 0.000 | 0.140 | 0.000 | 1.049 | 0.331 | 1.380 | 2.4% |
| 300 | 1.078 | 0.805 | 1.565 | 0.000 | 0.125 | 0.000 | 0.724 | 0.425 | 1.150 | 3.4% |
| 400 | 0.955 | 0.740 | 1.437 | 0.000 | 0.114 | 0.000 | 0.559 | 0.485 | 1.044 | 4.3% |
| 500 | 0.884 | 0.707 | 1.364 | 0.000 | 0.105 | 0.000 | 0.459 | 0.526 | 0.985 | 5.1% |
| 600 | 0.839 | 0.688 | 1.315 | 0.000 | 0.098 | 0.000 | 0.392 | 0.555 | 0.947 | 6.0% |
| 750 | 0.794 | 0.671 | 1.265 | 0.000 | 0.090 | 0.000 | 0.322 | 0.587 | 0.910 | 7.3% |
| 900 | 0.764 | 0.661 | 1.230 | 0.000 | 0.084 | 0.000 | 0.275 | 0.610 | 0.885 | 8.6% |

At 300 K the principal values are 0.805, 1.05 and 1.59, and the terms between branches give 37% of the mean. From 300 to 600 K the mean goes as T to the power −0.28, where particles with a classical heat capacity would give −1. The value at 50 K hangs on few modes, and is the least sure.

With the heat capacity C, the mean conductivity gives the diffusivity κ/C, which sets how fast a change of temperature spreads, and the effusivity √(κC), which sets how much heat a surface takes up.

| T (K) | κ (W/(m K)) | C (MJ/(m³ K)) | Diffusivity (mm²/s) | Effusivity (W √s/(m² K)) |
| --- | --- | --- | --- | --- |
| 100 | 2.25 | 1.01 | 2.23 | 1510 |
| 300 | 1.15 | 2.10 | 0.548 | 1550 |
| 600 | 0.947 | 2.64 | 0.359 | 1580 |

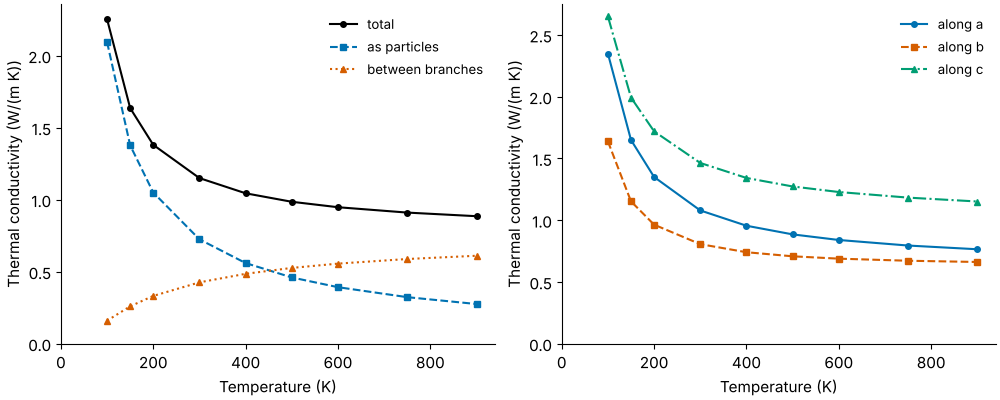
The lattice's thermal conductivity of S4, from the first run (on a mesh, with Lorentzian lines), as the mean over directions with its two parts (left), and in total along the conventional cell's axes (right).

#### Which phonons carry it

| Frequency (THz) | Particle conductivity at 300 K (mW/(m K)) |
| --- | --- |
| 0.00 to 2.12 | 383.6 |
| 2.12 to 4.24 | 156.1 |
| 4.24 to 6.36 | 61.4 |
| 6.36 to 8.49 | 21.3 |
| 8.49 to 10.61 | 20.1 |
| 10.61 to 12.73 | 25.0 |
| 12.73 to 14.85 | 48.5 |
| 14.85 to 16.97 | 0.5 |
| 16.97 to 19.09 | 0.5 |
| 19.09 to 21.21 | 1.6 |
| 21.21 to 23.34 | 1.5 |
| 23.34 to 25.46 | 0.0 |
| 25.46 to 27.58 | 0.0 |
| 27.58 to 29.70 | 0.0 |
| 29.70 to 31.82 | 0.0 |
| 31.82 to 33.94 | 0.0 |
| 33.94 to 36.06 | 0.3 |
| 36.06 to 38.18 | 0.8 |
| 38.18 to 40.31 | 1.0 |
| 40.31 to 42.43 | 1.8 |

| Mean free path up to (nm) | Share of the particle conductivity |
| --- | --- |
| 0.24 | 1.2% |
| 0.48 | 6.1% |
| 0.96 | 19.8% |
| 1.9 | 38.3% |
| 3.9 | 55.4% |
| 7.7 | 66.6% |
| 15 | 78.4% |
| 31 | 94.9% |

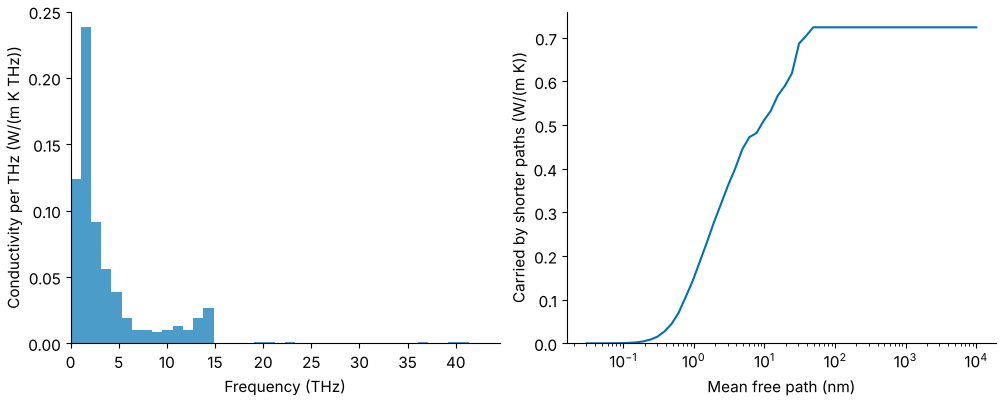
Which phonons of S4 carry the particle part of the conductivity at 300 K, by frequency (left) and accumulated over mean free path (right). Half of it comes from under 2.0 THz, and half from paths shorter than 3.1 nm.

Walls a distance L apart add a rate of about v/L to each mode. This is the mean conductivity with them, taking the terms between branches as unchanged, beside that of an isotopically pure crystal.

| T (K) | Large crystal | L = 10 nm | L = 30 nm | L = 100 nm | L = 1,000 nm | No isotopes |
| --- | --- | --- | --- | --- | --- | --- |
| 100 | 2.25 | 0.951 | 1.35 | 1.76 | 2.17 | 2.27 |
| 300 | 1.15 | 0.913 | 1.02 | 1.10 | 1.14 | 1.18 |
| 600 | 0.947 | 0.866 | 0.909 | 0.933 | 0.946 | 0.993 |

#### Convergence

At 300 K, as means over directions in W/(m K):

| Run | Wave vectors | Range of the constants (Å) | As particles | Between branches | Total |
| --- | --- | --- | --- | --- | --- |
| Main | 210 | 5.45 | 0.724 | 0.425 | 1.150 |
| Coarser mesh | 120 | 5.45 | 0.665 | 0.429 | 1.094 |
| Coarser mesh and shorter range | 120 | 4.47 | 0.648 | 0.431 | 1.079 |

The runs' differences give an error bar on the mean at 300 K. Where the finer mesh gives more, what a mesh misses is taken to go as its spacing.

| Source | Arithmetic | Change (W/(m K)) |
| --- | --- | --- |
| Mesh, carried on to an endless one | (1.150 − 1.094)/(∛(210/120) − 1) | 0.273 |
| Range of the constants | 1.079 − 1.094 | −0.015 |

The root of the sum of their squares is 0.273 W/(m K).

A finite mesh misses the longest sound waves, and relaxation times treat collisions that keep the crystal momentum as if they resisted the flow. Both tend to make the value too low, and leaving out four-phonon scattering and defects makes it too high.

### The polymorph's values

At 300 K the mean is 1.1 ± 0.3 W/(m K). That bar is the mean's alone, and covers the mesh and the range of the third-order constants, but those constants weren't tested against DFT for S4. It doesn't cover the harmonic supercell's size, four-phonon scattering, the shift of frequencies with temperature or defects, which may matter more.

At 300 K S4 conducts 1.08, 0.805 and 1.46 W/(m K) along its conventional axes a, b and c. Half of its particle part comes from mean free paths under 3.1 nm, and grains of 30 nm would bring the mean down to 1.02 W/(m K).

The potential has no spins, so magnetic order, its heat capacity and its coupling to the lattice are left out. For K in S4 43% of the rms force isn't harmonic at 600 K, so that element's motion is rough from there. No separate long-range electric term is added to the phonons, so the splitting of longitudinal from transverse optical modes is missing at Γ and rough near it. The values are for a perfect crystal, and assume that the phase survives at each temperature.



Further known sources of error: the mesh of k-points or wave vectors.

## Powder patterns and thermal motion of polymorph S4

DFT here is VASP in r²SCAN+rVV10.

The phonons here are calculated in the learned interatomic potential that was used for the structure search.

A powder pattern is how a laboratory would recognise the phase. The lines' places follow from the cell by Bragg's law, λ = 2d sin θ, and their strengths from the structure factor F = Σ f·exp(−2π² g·U·g)·exp(2πi g·r), summed over the atoms. Here g is the reciprocal vector of length 1/d, r an atom's place, U its tensor of mean square displacements, and f its scattering strength. For X-rays f starts at the atomic number and falls with sin θ/λ, and for neutrons it's a fixed length, which doesn't grow with the atomic number. Both come from standard tables for neutral, natural atoms. The wavelength is set to λ = 1.5406 Å (copper Kα₁) throughout.

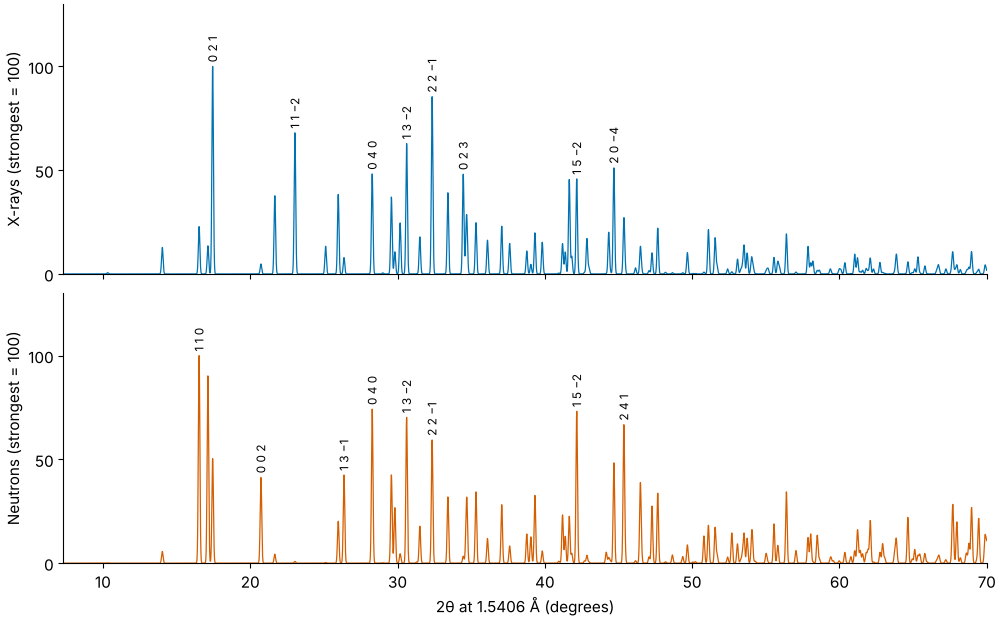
The calculated powder pattern of S4, for X-rays (top) and neutrons (bottom). Lines are given a full width of 0.12°, and some strong peaks are labelled, in the conventional cell of S4, by the reflection that adds the most at their top.

### Polymorph S4

DFT's static cell, in C2, has a = 6.118, b = 12.563 and c = 8.873 Å, with α = 90.0°, β = 106.0° and γ = 90.0°. The thermal strain comes from the learned potential's phonons in twelve strained cells. To first order it is the elastic compliance times Σ E·γ/V, where E is a mode's energy with its zero-point part, γ its Grüneisen tensor and V the volume. At 300 K that gives 0.81%, 0.39% and 0.57% along a, b and c. The cell then has a = 6.168, b = 12.613 and c = 8.924 Å, with α = 90.0°, β = 106.3° and γ = 90.0°, which is 1.6% larger in volume. The fractional coordinates are left as DFT's.

#### Thermal motion

An atom of mass m has U = Σ E·e·e*/(m·ω²), averaged over the mesh's wave vectors and summed over the branches, where E is a mode's energy with its zero-point part and e the atom's part of its eigenvector. These come from the learned potential's harmonic phonons, on a mesh of 10×10×6. A finite mesh misses a little of the longest waves' motion. At 300 K the distinct sites have the following, in Å², with B = 8π²U for the mean.

| Element and Wyckoff letter | x | y | z | Least U | Middle | Greatest | Mean U | B |
| --- | --- | --- | --- | --- | --- | --- | --- | --- |
| B c | 0.9314 | 0.1800 | 0.7577 | 0.0059 | 0.0088 | 0.0103 | 0.0083 | 0.66 |
| B c | 0.6780 | 0.4220 | 0.7435 | 0.0060 | 0.0106 | 0.0114 | 0.0093 | 0.74 |
| O c | 0.4591 | 0.4000 | 0.6509 | 0.0072 | 0.0118 | 0.0193 | 0.0128 | 1.01 |
| O c | 0.7931 | 0.4898 | 0.6675 | 0.0073 | 0.0083 | 0.0183 | 0.0113 | 0.89 |
| O c | 0.8790 | 0.1267 | 0.6190 | 0.0056 | 0.0147 | 0.0270 | 0.0158 | 1.25 |
| O c | 0.7621 | 0.3860 | 0.8931 | 0.0059 | 0.0123 | 0.0279 | 0.0154 | 1.21 |
| O c | 0.1021 | 0.2563 | 0.8034 | 0.0069 | 0.0085 | 0.0151 | 0.0102 | 0.80 |
| O c | 0.8076 | 0.1689 | 0.8665 | 0.0070 | 0.0089 | 0.0180 | 0.0113 | 0.89 |
| K b | 0.0000 | 0.3584 | 0.5000 | 0.0137 | 0.0171 | 0.0239 | 0.0182 | 1.44 |
| K c | 0.4024 | 0.1873 | 0.6470 | 0.0115 | 0.0148 | 0.0185 | 0.0149 | 1.18 |
| K c | 0.2211 | 0.4692 | 0.8390 | 0.0112 | 0.0145 | 0.0180 | 0.0145 | 1.15 |
| K a | 0.5000 | 0.2366 | 0.0000 | 0.0080 | 0.0129 | 0.0476 | 0.0228 | 1.80 |
| Cr b | 0.0000 | 0.0117 | 0.5000 | 0.0051 | 0.0072 | 0.0075 | 0.0066 | 0.52 |
| Cr a | 0.0000 | 0.2791 | 0.0000 | 0.0046 | 0.0068 | 0.0072 | 0.0062 | 0.49 |

| T (K) | Mean U of B | Mean U of O | Mean U of K | Mean U of Cr |
| --- | --- | --- | --- | --- |
| 0 | 0.0030 | 0.0038 | 0.0036 | 0.0016 |
| 100 | 0.0043 | 0.0057 | 0.0064 | 0.0027 |
| 200 | 0.0065 | 0.0091 | 0.0114 | 0.0045 |
| 300 | 0.0088 | 0.0128 | 0.0167 | 0.0064 |
| 400 | 0.0113 | 0.0166 | 0.0220 | 0.0084 |
| 600 | 0.0163 | 0.0244 | 0.0328 | 0.0125 |
| 900 | 0.0240 | 0.0363 | 0.0491 | 0.0186 |

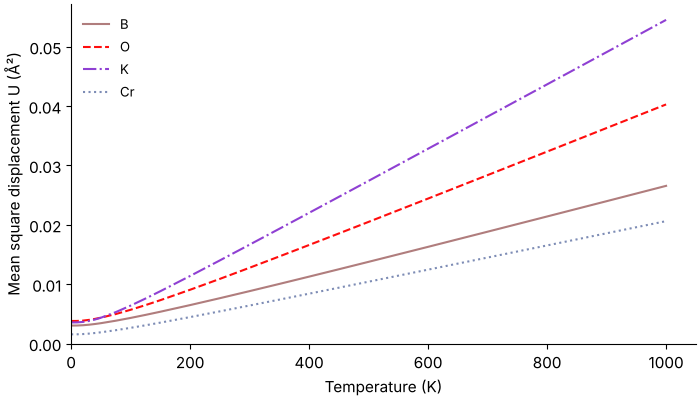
The harmonic mean square displacement along one direction in S4, averaged over directions and over each element's atoms. What remains at 0 K is zero-point motion.

#### The strongest X-ray line, worked through

For 0 2 1, d = 5.0780 Å, so 2θ = 17.45° and sin θ/λ = 0.0985 per Å. Each element's sum is over its atoms in the calculated cell of 24, and holds their phases and thermal factors.

| Element | f (electrons) | Sum, real part | Imaginary part |
| --- | --- | --- | --- |
| B | 4.08 | −0.101 | 0.145 |
| O | 7.27 | −2.411 | −0.673 |
| K | 16.78 | 1.061 | −0.114 |
| Cr | 21.84 | −1.914 | −0.501 |

Adding f times each sum gives |F| = 45.3 electrons. The line's strength is |F|² times the number of equivalent reflections, 4, times the Lorentz and polarisation factor (1 + cos²2θ)/(sin²θ·cos θ) = 84.0. Neutrons have the same form without the factor 1 + cos²2θ.

#### Lines

From 2θ = 3.1° to 70°, 144 distinct reflections reach 1% of the strongest for X-rays or for neutrons. Reflections that overlap are listed apart.

| h k l | d (Å) | 2θ (°) | Equivalents | X-ray F (electrons) | X-ray strength (strongest = 100) | Neutron F (fm) | Neutron strength (strongest = 100) |
| --- | --- | --- | --- | --- | --- | --- | --- |
| 0 2 0 | 6.3063 | 14.03 | 2 | 18.3 | 12.8 | 7.0 | 5.6 |
| 1 1 0 | 5.3585 | 16.53 | 4 | 20.5 | 22.8 | 24.6 | 100.0 |
| 1 1 −1 | 5.1729 | 17.13 | 4 | 16.4 | 13.6 | 24.2 | 90.3 |
| 0 2 1 | 5.0780 | 17.45 | 4 | 45.3 | 100.0 | 18.4 | 50.3 |
| 0 0 2 | 4.2819 | 20.73 | 2 | 16.8 | 4.8 | 27.9 | 41.3 |
| 1 1 1 | 4.0978 | 21.67 | 4 | 34.8 | 37.7 | 6.7 | 4.3 |
| 1 1 −2 | 3.8580 | 23.03 | 4 | 49.8 | 68.0 | 3.1 | 0.8 |
| 0 2 2 | 3.5425 | 25.12 | 4 | 24.2 | 13.3 | 2.1 | 0.3 |
| 1 3 0 | 3.4276 | 25.97 | 4 | 42.4 | 38.3 | 17.1 | 20.2 |
| 1 3 −1 | 3.3775 | 26.37 | 4 | 19.6 | 7.9 | 25.2 | 42.5 |
| 0 4 0 | 3.1531 | 28.28 | 2 | 73.6 | 48.2 | 50.4 | 74.2 |
| 1 3 1 | 3.0173 | 29.58 | 4 | 47.9 | 37.1 | 28.1 | 42.5 |
| 1 1 2 | 2.9941 | 29.82 | 4 | 25.9 | 10.7 | 22.5 | 26.8 |
| 2 0 0 | 2.9596 | 30.17 | 2 | 33.5 | 8.7 | 5.1 | 0.7 |
| 0 4 1 | 2.9589 | 30.18 | 4 | 32.1 | 16.0 | 8.7 | 3.9 |
| 1 3 −2 | 2.9176 | 30.62 | 4 | 64.7 | 62.9 | 37.4 | 70.3 |
| 1 1 −3 | 2.8367 | 31.51 | 4 | 33.0 | 15.3 | 17.3 | 14.3 |
| 2 0 −2 | 2.8359 | 31.52 | 2 | 19.0 | 2.5 | 12.3 | 3.6 |
| 2 2 −1 | 2.7654 | 32.35 | 4 | 80.1 | 85.5 | 36.2 | 59.4 |
| 2 2 0 | 2.6792 | 33.42 | 4 | 56.1 | 39.2 | 27.3 | 31.9 |
| 0 2 3 | 2.6006 | 34.46 | 4 | 64.3 | 48.0 | 9.1 | 3.4 |
| 2 2 −2 | 2.5864 | 34.65 | 4 | 36.0 | 14.9 | 17.6 | 12.4 |
| 2 0 1 | 2.5822 | 34.71 | 2 | 57.4 | 18.9 | 35.0 | 24.4 |
| 0 4 2 | 2.5390 | 35.32 | 4 | 47.4 | 24.7 | 29.8 | 34.4 |
| 1 3 2 | 2.4857 | 36.10 | 4 | 39.4 | 16.3 | 17.9 | 11.9 |
| 2 0 −3 | 2.4230 | 37.07 | 2 | 68.2 | 23.0 | 39.9 | 28.2 |
| 2 2 1 | 2.3896 | 37.61 | 4 | 39.0 | 14.6 | 15.4 | 8.2 |
| 1 5 0 | 2.3206 | 38.77 | 4 | 35.1 | 11.1 | 20.8 | 14.1 |
| 1 5 −1 | 2.3048 | 39.05 | 4 | 22.9 | 4.6 | 19.9 | 12.7 |
| 1 1 3 | 2.2892 | 39.33 | 4 | 47.7 | 19.8 | 32.1 | 32.6 |
| 2 2 −3 | 2.2618 | 39.82 | 4 | 42.5 | 15.3 | 13.8 | 5.9 |
| 1 1 −4 | 2.1894 | 41.20 | 4 | 43.1 | 14.6 | 28.2 | 23.2 |
| 1 5 1 | 2.1800 | 41.39 | 4 | 36.9 | 10.6 | 21.1 | 12.9 |
| 2 0 2 | 2.1664 | 41.66 | 2 | 109.1 | 45.5 | 39.7 | 22.6 |
| 2 4 0 | 2.1579 | 41.83 | 4 | 33.2 | 8.4 | 12.8 | 4.7 |
| 1 5 −2 | 2.1415 | 42.16 | 4 | 78.3 | 45.7 | 49.3 | 68.1 |
| 0 0 4 | 2.1410 | 42.17 | 2 | 6.4 | 0.2 | 19.3 | 5.2 |
| 0 4 3 | 2.1162 | 42.69 | 4 | 9.7 | 0.7 | 6.3 | 1.1 |
| 2 4 −2 | 2.1086 | 42.85 | 4 | 48.7 | 17.0 | 11.8 | 3.8 |
| 0 6 0 | 2.1021 | 42.99 | 2 | 29.3 | 3.1 | 6.6 | 0.6 |
| 2 2 2 | 2.0489 | 44.17 | 4 | 5.1 | 0.2 | 14.3 | 5.3 |
| 0 6 1 | 2.0415 | 44.34 | 4 | 54.9 | 20.0 | 10.2 | 2.7 |
| 1 3 3 | 2.0365 | 44.45 | 4 | 11.2 | 0.8 | 6.3 | 1.0 |
| 0 2 4 | 2.0273 | 44.66 | 4 | 28.7 | 5.4 | 13.1 | 4.4 |
| 3 1 −1 | 2.0265 | 44.68 | 4 | 40.0 | 10.4 | 22.6 | 13.0 |
| 2 0 −4 | 2.0261 | 44.69 | 2 | 105.0 | 36.0 | 50.0 | 31.6 |
| 2 4 1 | 1.9978 | 45.36 | 4 | 61.2 | 23.6 | 50.3 | 62.3 |
| 3 1 −2 | 1.9954 | 45.42 | 4 | 30.7 | 6.0 | 17.8 | 7.8 |
| 1 3 −4 | 1.9653 | 46.15 | 4 | 22.0 | 2.9 | 6.9 | 1.1 |
| 1 5 2 | 1.9521 | 46.48 | 4 | 45.2 | 12.2 | 39.6 | 37.1 |
| 3 1 0 | 1.9494 | 46.55 | 4 | 20.9 | 2.6 | 13.4 | 4.2 |
| 2 2 −4 | 1.9290 | 47.07 | 4 | 16.6 | 1.6 | 11.5 | 3.0 |
| 2 4 −3 | 1.9213 | 47.27 | 4 | 42.1 | 10.2 | 34.6 | 27.5 |
| 1 5 −3 | 1.9064 | 47.66 | 4 | 62.5 | 22.1 | 38.6 | 33.7 |
| 3 1 −3 | 1.8697 | 48.66 | 4 | 10.9 | 0.6 | 13.5 | 4.0 |
| 3 3 −1 | 1.8449 | 49.36 | 4 | 10.6 | 0.6 | 12.2 | 3.2 |
| 1 1 4 | 1.8338 | 49.68 | 4 | 44.7 | 10.3 | 20.4 | 8.8 |
| 3 1 1 | 1.7959 | 50.80 | 4 | 13.5 | 0.9 | 25.4 | 13.1 |
| 3 3 0 | 1.7862 | 51.10 | 4 | 51.3 | 12.7 | 25.3 | 12.9 |
| 2 4 2 | 1.7856 | 51.11 | 4 | 43.3 | 9.0 | 16.7 | 5.6 |
| 0 4 4 | 1.7712 | 51.56 | 4 | 60.6 | 17.4 | 29.4 | 17.2 |
| 1 1 −5 | 1.7671 | 51.69 | 4 | 28.9 | 3.9 | 14.5 | 4.2 |
| 2 2 3 | 1.7446 | 52.41 | 4 | 23.1 | 2.4 | 12.4 | 3.0 |
| 2 6 −1 | 1.7357 | 52.69 | 4 | 15.2 | 1.0 | 27.5 | 14.5 |
| 3 3 −3 | 1.7243 | 53.07 | 4 | 29.1 | 3.8 | 19.1 | 6.9 |
| 1 7 0 | 1.7237 | 53.09 | 4 | 28.3 | 3.5 | 11.5 | 2.5 |
| 1 7 −1 | 1.7172 | 53.30 | 4 | 22.5 | 2.2 | 9.5 | 1.7 |
| 2 6 0 | 1.7138 | 53.42 | 4 | 29.1 | 3.7 | 15.7 | 4.6 |
| 1 5 3 | 1.7107 | 53.52 | 4 | 55.7 | 13.5 | 27.3 | 13.9 |
| 2 4 −4 | 1.7045 | 53.73 | 4 | 47.3 | 9.6 | 25.4 | 12.0 |
| 1 3 4 | 1.6960 | 54.02 | 4 | 40.4 | 6.9 | 18.0 | 6.0 |
| 3 1 −4 | 1.6946 | 54.07 | 4 | 19.2 | 1.6 | 25.1 | 11.6 |
| 0 6 3 | 1.6927 | 54.14 | 4 | 26.2 | 2.9 | 7.4 | 1.0 |
| 1 5 −4 | 1.6678 | 55.01 | 4 | 16.5 | 1.1 | 15.5 | 4.3 |
| 3 3 1 | 1.6658 | 55.09 | 4 | 19.5 | 1.5 | 7.8 | 1.1 |
| 1 7 1 | 1.6637 | 55.16 | 4 | 23.0 | 2.1 | 2.6 | 0.1 |
| 0 2 5 | 1.6529 | 55.55 | 4 | 44.7 | 8.0 | 32.8 | 18.9 |
| 1 7 −2 | 1.6464 | 55.79 | 4 | 24.4 | 2.4 | 13.5 | 3.2 |
| 2 2 −5 | 1.6456 | 55.82 | 4 | 30.8 | 3.7 | 18.0 | 5.7 |
| 1 3 −5 | 1.6428 | 55.93 | 4 | 28.3 | 3.1 | 1.1 | 0.0 |
| 2 6 1 | 1.6302 | 56.40 | 4 | 70.8 | 19.3 | 44.7 | 34.3 |
| 3 1 2 | 1.6132 | 57.04 | 4 | 15.6 | 0.9 | 19.0 | 6.1 |
| 3 5 −1 | 1.5924 | 57.86 | 4 | 60.5 | 13.3 | 27.4 | 12.4 |
| 2 6 −3 | 1.5878 | 58.04 | 4 | 38.2 | 5.3 | 29.2 | 14.0 |
| 3 3 −4 | 1.5841 | 58.19 | 4 | 41.5 | 6.2 | 6.0 | 0.6 |
| 3 5 −2 | 1.5772 | 58.47 | 4 | 13.2 | 0.6 | 16.1 | 4.2 |
| 0 8 0 | 1.5766 | 58.50 | 2 | 25.3 | 1.1 | 34.2 | 9.5 |
| 2 4 3 | 1.5733 | 58.63 | 4 | 22.7 | 1.8 | 11.5 | 2.1 |
| 1 7 2 | 1.5555 | 59.37 | 4 | 24.4 | 2.0 | 8.7 | 1.2 |
| 3 5 0 | 1.5541 | 59.42 | 4 | 14.5 | 0.7 | 12.1 | 2.3 |
| 0 8 1 | 1.5505 | 59.58 | 4 | 4.3 | 0.1 | 8.6 | 1.2 |
| 2 0 4 | 1.5411 | 59.98 | 2 | 37.0 | 2.3 | 12.0 | 1.1 |
| 4 0 −2 | 1.5385 | 60.09 | 2 | 35.3 | 2.1 | 2.2 | 0.0 |
| 4 0 −1 | 1.5323 | 60.36 | 2 | 36.7 | 2.2 | 23.0 | 4.1 |
| 1 7 −3 | 1.5321 | 60.37 | 4 | 31.2 | 3.2 | 8.4 | 1.1 |
| 1 1 5 | 1.5229 | 60.77 | 4 | 7.9 | 0.2 | 14.3 | 3.1 |
| 3 3 2 | 1.5170 | 61.03 | 4 | 54.4 | 9.5 | 19.8 | 6.0 |
| 3 5 −3 | 1.5129 | 61.22 | 4 | 48.2 | 7.4 | 29.9 | 13.6 |
| 3 1 −5 | 1.5116 | 61.27 | 4 | 15.1 | 0.7 | 17.0 | 4.4 |
| 2 6 2 | 1.5086 | 61.41 | 4 | 18.3 | 1.1 | 20.0 | 6.0 |
| 0 4 5 | 1.5051 | 61.57 | 4 | 23.8 | 1.8 | 17.3 | 4.5 |
| 0 6 4 | 1.5000 | 61.80 | 4 | 16.8 | 0.9 | 13.3 | 2.7 |
| 2 4 −5 | 1.4995 | 61.82 | 4 | 23.7 | 1.8 | 12.4 | 2.3 |
| 2 2 4 | 1.4970 | 61.93 | 4 | 12.4 | 0.5 | 13.7 | 2.8 |
| 4 0 −3 | 1.4969 | 61.94 | 2 | 23.5 | 0.9 | 21.6 | 3.5 |
| 1 5 4 | 1.4937 | 62.09 | 4 | 47.7 | 7.0 | 36.7 | 20.0 |
| 4 2 −1 | 1.4889 | 62.31 | 4 | 27.9 | 2.4 | 6.1 | 0.5 |
| 4 0 0 | 1.4798 | 62.74 | 2 | 43.7 | 2.9 | 11.5 | 1.0 |
| 0 8 2 | 1.4795 | 62.75 | 4 | 30.0 | 2.7 | 17.1 | 4.3 |
| 1 1 −6 | 1.4758 | 62.93 | 4 | 15.8 | 0.8 | 25.3 | 9.3 |
| 3 5 1 | 1.4729 | 63.06 | 4 | 11.0 | 0.4 | 13.4 | 2.6 |
| 2 6 −4 | 1.4588 | 63.75 | 4 | 18.3 | 1.0 | 18.0 | 4.6 |
| 1 5 −5 | 1.4569 | 63.84 | 4 | 34.9 | 3.6 | 22.1 | 7.0 |
| 4 2 −3 | 1.4565 | 63.86 | 4 | 37.3 | 4.1 | 15.9 | 3.6 |
| 2 0 −6 | 1.4557 | 63.90 | 2 | 45.0 | 3.0 | 16.3 | 1.9 |
| 1 3 5 | 1.4412 | 64.62 | 4 | 16.2 | 0.7 | 16.7 | 3.9 |
| 4 2 0 | 1.4407 | 64.64 | 4 | 42.7 | 5.2 | 36.3 | 18.5 |
| 3 1 3 | 1.4349 | 64.94 | 4 | 15.3 | 0.7 | 12.0 | 2.0 |
| 3 3 −5 | 1.4316 | 65.11 | 4 | 29.8 | 2.5 | 21.8 | 6.6 |
| 0 0 6 | 1.4273 | 65.32 | 2 | 76.9 | 8.2 | 23.0 | 3.6 |
| 1 7 3 | 1.4249 | 65.45 | 4 | 13.2 | 0.5 | 17.5 | 4.2 |
| 2 2 −6 | 1.4184 | 65.79 | 4 | 26.6 | 1.9 | 18.2 | 4.5 |
| 4 0 −4 | 1.4180 | 65.81 | 2 | 38.0 | 2.0 | 4.2 | 0.1 |
| 2 8 −1 | 1.4031 | 66.60 | 4 | 24.0 | 1.5 | 10.2 | 1.4 |
| 1 3 −6 | 1.4011 | 66.71 | 4 | 38.4 | 3.9 | 13.5 | 2.5 |
| 1 7 −4 | 1.3998 | 66.78 | 4 | 20.0 | 1.1 | 13.3 | 2.4 |
| 2 8 0 | 1.3915 | 67.23 | 4 | 29.4 | 2.3 | 9.1 | 1.1 |
| 2 4 4 | 1.3846 | 67.61 | 4 | 24.7 | 1.6 | 6.9 | 0.6 |
| 4 2 −4 | 1.3834 | 67.67 | 4 | 47.8 | 5.9 | 34.2 | 15.3 |
| 4 4 −2 | 1.3827 | 67.71 | 4 | 44.8 | 5.2 | 33.9 | 15.1 |
| 0 8 3 | 1.3801 | 67.86 | 4 | 27.6 | 2.0 | 3.5 | 0.2 |
| 4 4 −1 | 1.3782 | 67.96 | 4 | 32.7 | 2.7 | 37.5 | 18.4 |
| 2 8 −2 | 1.3780 | 67.98 | 4 | 24.6 | 1.5 | 10.8 | 1.5 |
| 2 6 3 | 1.3739 | 68.20 | 4 | 28.9 | 2.1 | 14.2 | 2.6 |
| 3 5 2 | 1.3670 | 68.59 | 4 | 14.3 | 0.5 | 16.9 | 3.7 |
| 3 3 3 | 1.3659 | 68.66 | 4 | 26.8 | 1.8 | 12.8 | 2.1 |
| 1 9 0 | 1.3637 | 68.79 | 4 | 35.7 | 3.2 | 27.0 | 9.4 |
| 4 2 1 | 1.3611 | 68.94 | 4 | 35.7 | 3.2 | 19.8 | 5.0 |
| 1 9 −1 | 1.3605 | 68.97 | 4 | 57.3 | 8.1 | 42.1 | 22.7 |
| 3 7 −1 | 1.3543 | 69.33 | 4 | 18.8 | 0.9 | 12.1 | 1.9 |
| 4 4 −3 | 1.3523 | 69.45 | 4 | 30.0 | 2.2 | 41.1 | 21.4 |
| 2 8 1 | 1.3456 | 69.84 | 4 | 6.7 | 0.1 | 13.2 | 2.2 |
| 3 7 −2 | 1.3449 | 69.89 | 4 | 41.5 | 4.2 | 29.9 | 11.2 |
| 3 1 −6 | 1.3431 | 69.99 | 4 | 23.1 | 1.3 | 27.7 | 9.6 |

### Limits

As a test, six supercells were drawn from the harmonic phonons' own distribution of displacements, with zero-point motion. This is the rms force that the harmonic constants miss in them, as a share of the whole, at the first of 100, 300 and 600 K where it passes 40%. The test's supercell is smaller than the phonons', and has harmonic constants of its own. A large share need not shift an element's mean frequency much.

| T (K) | All atoms of S4 | B | O | K | Cr |
| --- | --- | --- | --- | --- | --- |
| 600 | 30% | 24% | 33% | 43% | 27% |

Texture, absorption, anomalous scattering and diffuse scattering are left out. The neutron pattern is the nuclei's alone, with no magnetic lines. Neutrons are strongly absorbed by natural B, and that absorption is left out. For K in S4 43% of the rms force isn't harmonic at 600 K, so that element's motion is rough from there. No separate long-range electric term is added to the phonons, so the splitting of longitudinal from transverse optical modes is missing at Γ and rough near it.

## Local structure and the atoms' vibrations of polymorph S4

The phonons here are calculated in the learned interatomic potential that was used for the structure search.

Total scattering and X-ray absorption fine structure see distances between atoms, blurred by vibration. Neighbours tend to move together, so the blur is less than their separate motions would give. For two atoms joined by the unit vector d, the mean square relative displacement is σ² = d·U₁·d + d·U₂·d − 2⟨(d·u₁)(d·u₂)⟩, where U is an atom's own mean square displacement and the last term is summed over all the phonons with their phases.

### Polymorph S4

The phonons are the learned potential's, from a supercell of 2808 atoms and a mesh of 10×10×6 wave vectors. Distances are those of its static structure, with no thermal expansion.

#### Near contacts

Each row is a set of contacts that symmetry makes equal, in the first shell of its two elements. Two elements are listed if their shortest distance is within 1.25 times the larger of their nearest-neighbour distances. A shell ends at the widest gap in their distances that begins within 1.35 times the shortest. σ² is in Å². The last column is the share of the two atoms' separate motion at 300 K that their moving together removes.

| Pair | Length (Å) | In the primitive cell | σ² at 20 K | σ² at 100 K | σ² at 200 K | σ² at 300 K | σ² at 450 K | σ² at 600 K | Correlation |
| --- | --- | --- | --- | --- | --- | --- | --- | --- | --- |
| B–O | 1.360 | 2 | 0.0021 | 0.0021 | 0.0021 | 0.0021 | 0.0022 | 0.0024 | 82% |
| B–O | 1.362 | 2 | 0.0021 | 0.0021 | 0.0021 | 0.0021 | 0.0022 | 0.0024 | 84% |
| B–O | 1.388 | 2 | 0.0023 | 0.0023 | 0.0023 | 0.0023 | 0.0024 | 0.0027 | 86% |
| B–O | 1.392 | 2 | 0.0023 | 0.0023 | 0.0023 | 0.0024 | 0.0025 | 0.0027 | 89% |
| B–O | 1.394 | 2 | 0.0023 | 0.0023 | 0.0023 | 0.0023 | 0.0025 | 0.0027 | 86% |
| B–O | 1.394 | 2 | 0.0023 | 0.0023 | 0.0023 | 0.0024 | 0.0025 | 0.0027 | 86% |
| K–B | 3.109 | 2 | 0.0054 | 0.0070 | 0.0106 | 0.0146 | 0.0209 | 0.0273 | 32% |
| K–B | 3.133 | 2 | 0.0059 | 0.0076 | 0.0117 | 0.0162 | 0.0232 | 0.0305 | 34% |
| K–B | 3.228 | 2 | 0.0060 | 0.0080 | 0.0124 | 0.0173 | 0.0249 | 0.0326 | 39% |
| K–B | 3.242 | 2 | 0.0059 | 0.0081 | 0.0127 | 0.0178 | 0.0256 | 0.0337 | 33% |
| K–B | 3.296 | 2 | 0.0064 | 0.0093 | 0.0151 | 0.0213 | 0.0310 | 0.0408 | 21% |
| K–B | 3.298 | 2 | 0.0069 | 0.0104 | 0.0170 | 0.0242 | 0.0353 | 0.0465 | 15% |
| K–B | 3.398 | 2 | 0.0061 | 0.0077 | 0.0117 | 0.0161 | 0.0231 | 0.0303 | 39% |
| K–B | 3.405 | 2 | 0.0059 | 0.0082 | 0.0127 | 0.0177 | 0.0256 | 0.0336 | 24% |
| K–B | 3.577 | 2 | 0.0063 | 0.0101 | 0.0169 | 0.0242 | 0.0353 | 0.0466 | 28% |
| K–B | 3.608 | 2 | 0.0052 | 0.0066 | 0.0098 | 0.0134 | 0.0191 | 0.0249 | 32% |
| K–B | 3.625 | 2 | 0.0051 | 0.0063 | 0.0092 | 0.0125 | 0.0177 | 0.0231 | 46% |
| K–B | 3.655 | 2 | 0.0049 | 0.0061 | 0.0087 | 0.0118 | 0.0168 | 0.0218 | 37% |
| K–B | 3.789 | 2 | 0.0053 | 0.0067 | 0.0099 | 0.0135 | 0.0193 | 0.0252 | 42% |
| K–B | 3.917 | 2 | 0.0049 | 0.0060 | 0.0088 | 0.0119 | 0.0169 | 0.0220 | 39% |
| K–B | 4.041 | 2 | 0.0055 | 0.0073 | 0.0111 | 0.0155 | 0.0222 | 0.0291 | 24% |
| Cr–B | 2.413 | 2 | 0.0025 | 0.0025 | 0.0027 | 0.0031 | 0.0039 | 0.0047 | 74% |
| Cr–B | 2.414 | 2 | 0.0025 | 0.0025 | 0.0027 | 0.0031 | 0.0038 | 0.0046 | 72% |
| Cr–B | 3.133 | 2 | 0.0031 | 0.0035 | 0.0045 | 0.0057 | 0.0078 | 0.0099 | 55% |
| Cr–B | 3.224 | 2 | 0.0032 | 0.0038 | 0.0050 | 0.0064 | 0.0088 | 0.0112 | 52% |
| K–O | 2.562 | 2 | 0.0045 | 0.0050 | 0.0067 | 0.0088 | 0.0123 | 0.0160 | 60% |
| K–O | 2.572 | 2 | 0.0048 | 0.0054 | 0.0073 | 0.0097 | 0.0137 | 0.0179 | 62% |
| K–O | 2.590 | 2 | 0.0049 | 0.0055 | 0.0075 | 0.0100 | 0.0141 | 0.0184 | 51% |
| K–O | 2.594 | 2 | 0.0051 | 0.0058 | 0.0082 | 0.0112 | 0.0159 | 0.0208 | 55% |
| K–O | 2.625 | 2 | 0.0054 | 0.0061 | 0.0086 | 0.0116 | 0.0165 | 0.0215 | 53% |
| K–O | 2.646 | 2 | 0.0051 | 0.0064 | 0.0095 | 0.0131 | 0.0188 | 0.0247 | 47% |
| K–O | 2.650 | 2 | 0.0052 | 0.0064 | 0.0094 | 0.0128 | 0.0184 | 0.0240 | 45% |
| K–O | 2.652 | 2 | 0.0059 | 0.0067 | 0.0095 | 0.0130 | 0.0186 | 0.0243 | 63% |
| K–O | 2.707 | 2 | 0.0058 | 0.0071 | 0.0106 | 0.0146 | 0.0209 | 0.0275 | 43% |
| K–O | 2.710 | 2 | 0.0060 | 0.0072 | 0.0105 | 0.0145 | 0.0208 | 0.0273 | 46% |
| K–O | 2.724 | 2 | 0.0060 | 0.0079 | 0.0122 | 0.0170 | 0.0246 | 0.0324 | 37% |
| K–O | 2.749 | 2 | 0.0074 | 0.0092 | 0.0142 | 0.0199 | 0.0289 | 0.0381 | 45% |
| K–O | 2.769 | 2 | 0.0071 | 0.0095 | 0.0150 | 0.0211 | 0.0308 | 0.0406 | 56% |
| K–O | 2.797 | 2 | 0.0059 | 0.0077 | 0.0119 | 0.0166 | 0.0241 | 0.0316 | 27% |
| K–O | 2.837 | 2 | 0.0066 | 0.0102 | 0.0171 | 0.0246 | 0.0360 | 0.0476 | 9% |
| K–O | 2.883 | 2 | 0.0071 | 0.0095 | 0.0149 | 0.0211 | 0.0307 | 0.0405 | 19% |
| Cr–O | 1.982 | 2 | 0.0027 | 0.0028 | 0.0030 | 0.0035 | 0.0045 | 0.0057 | 74% |
| Cr–O | 2.001 | 2 | 0.0028 | 0.0029 | 0.0032 | 0.0038 | 0.0049 | 0.0061 | 70% |
| Cr–O | 2.003 | 2 | 0.0030 | 0.0030 | 0.0034 | 0.0041 | 0.0053 | 0.0067 | 73% |
| Cr–O | 2.012 | 2 | 0.0029 | 0.0030 | 0.0034 | 0.0041 | 0.0054 | 0.0068 | 73% |
| Cr–O | 2.022 | 2 | 0.0030 | 0.0031 | 0.0035 | 0.0041 | 0.0054 | 0.0068 | 67% |
| Cr–O | 2.042 | 2 | 0.0030 | 0.0032 | 0.0038 | 0.0047 | 0.0063 | 0.0080 | 70% |
| K–K | 3.084 | 2 | 0.0051 | 0.0067 | 0.0108 | 0.0153 | 0.0224 | 0.0296 | 46% |
| K–K | 3.162 | 1 | 0.0057 | 0.0075 | 0.0122 | 0.0174 | 0.0256 | 0.0338 | 50% |
| K–K | 3.248 | 2 | 0.0057 | 0.0077 | 0.0125 | 0.0180 | 0.0264 | 0.0349 | 41% |
| K–K | 3.264 | 2 | 0.0060 | 0.0081 | 0.0134 | 0.0192 | 0.0283 | 0.0374 | 46% |
| K–K | 3.464 | 2 | 0.0068 | 0.0116 | 0.0204 | 0.0297 | 0.0440 | 0.0584 | 40% |
| K–K | 3.491 | 2 | 0.0058 | 0.0085 | 0.0143 | 0.0206 | 0.0304 | 0.0403 | 30% |
| K–Cr | 3.109 | 2 | 0.0031 | 0.0036 | 0.0051 | 0.0070 | 0.0100 | 0.0131 | 56% |
| K–Cr | 3.274 | 2 | 0.0037 | 0.0048 | 0.0074 | 0.0104 | 0.0152 | 0.0200 | 42% |
| K–Cr | 3.309 | 2 | 0.0037 | 0.0047 | 0.0072 | 0.0101 | 0.0147 | 0.0194 | 47% |
| K–Cr | 3.633 | 2 | 0.0050 | 0.0074 | 0.0124 | 0.0180 | 0.0265 | 0.0350 | 31% |
| K–Cr | 3.877 | 2 | 0.0045 | 0.0065 | 0.0107 | 0.0154 | 0.0226 | 0.0300 | 32% |

Where a shell is narrow, a measurement sees its thermal σ² and the static variance of its lengths added together. By kind, and split at any gap of over 0.2 Å, these are:

| Pair | Contacts in the primitive cell | Mean length (Å) | Static variance (Å²) | Thermal σ² at 20 K (Å²) | At 300 K | Range of lengths (Å) | Range of σ² at 300 K |
| --- | --- | --- | --- | --- | --- | --- | --- |
| B–O | 12 | 1.382 | 0.0002 | 0.0022 | 0.0023 | 1.360 to 1.394 | 0.0021 to 0.0024 |
| K–B | 30 | 3.488 | 0.0757 | 0.0057 | 0.0165 | 3.109 to 4.041 | 0.0118 to 0.0242 |
| Cr–B from 2.41 Å | 4 | 2.413 | 0.0000 | 0.0025 | 0.0031 | 2.413 to 2.414 | 0.0031 to 0.0031 |
| Cr–B from 3.13 Å | 4 | 3.179 | 0.0021 | 0.0032 | 0.0061 | 3.133 to 3.224 | 0.0057 to 0.0064 |
| K–O | 32 | 2.692 | 0.0088 | 0.0058 | 0.0150 | 2.562 to 2.883 | 0.0088 to 0.0246 |
| Cr–O | 12 | 2.010 | 0.0003 | 0.0029 | 0.0041 | 1.982 to 2.042 | 0.0035 to 0.0047 |
| K–K from 3.08 Å | 7 | 3.193 | 0.0058 | 0.0056 | 0.0175 | 3.084 to 3.264 | 0.0153 to 0.0192 |
| K–K from 3.46 Å | 4 | 3.478 | 0.0002 | 0.0063 | 0.0252 | 3.464 to 3.491 | 0.0206 to 0.0297 |
| K–Cr from 3.11 Å | 6 | 3.231 | 0.0076 | 0.0035 | 0.0092 | 3.109 to 3.309 | 0.0070 to 0.0104 |
| K–Cr from 3.63 Å | 2 | 3.633 | 0.0000 | 0.0050 | 0.0180 | 3.633 to 3.633 | 0.0180 to 0.0180 |
| K–Cr from 3.88 Å | 2 | 3.877 | 0.0000 | 0.0045 | 0.0154 | 3.877 to 3.877 | 0.0154 to 0.0154 |

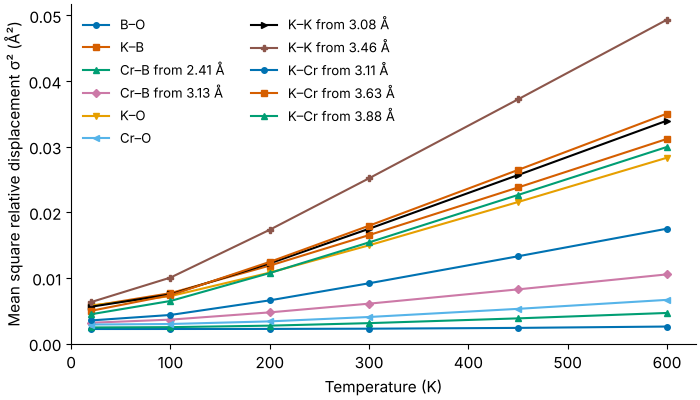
The mean σ² of each kind of near contact in S4. A stiff bond has a small value that rises slowly.

#### Pair distribution

Every pair within 13.5 Å adds a Gaussian of variance σ² at its distance. With ρᵢⱼ(r) the pairs of two elements per Å and per atom, each counted from both of its atoms, ρ the atoms per Å³ and w an element's weight, G(r) = Σ wᵢ·wⱼ·ρᵢⱼ(r)/(⟨w⟩²·r) − 4πr·ρ. Here ρ = 1/13.706. For X-rays w is taken as the atomic number, and for neutrons it is the natural element's scattering length in pymatgen's table. At 300 K, in 1/Å²:

| r (Å) | X-rays | neutrons |
| --- | --- | --- |
| 1.20 | −1.10 | −1.09 |
| 1.30 | −0.71 | 0.79 |
| 1.40 | 0.30 | 5.24 |
| 1.50 | −1.28 | −0.97 |
| 1.60 | −1.47 | −1.47 |
| 1.70 | −1.56 | −1.56 |
| 1.80 | −1.63 | −1.64 |
| 1.90 | −0.61 | −1.08 |
| 2.00 | 2.45 | 0.69 |
| 2.10 | −0.32 | −0.98 |
| 2.20 | −1.85 | −1.74 |
| 2.30 | −1.36 | −0.31 |
| 2.40 | −0.06 | 1.29 |
| 2.50 | 0.07 | 0.44 |
| 2.60 | 0.61 | −0.01 |
| 2.70 | 0.57 | 0.20 |
| 2.80 | −0.07 | 0.19 |
| 2.90 | −0.35 | 0.43 |
| 3.00 | 0.28 | 0.73 |
| 3.10 | 1.51 | 0.71 |
| 3.20 | 1.92 | 0.46 |
| 3.30 | 1.47 | 0.17 |
| 3.40 | 0.30 | −0.28 |
| 3.50 | −0.65 | −0.87 |
| 3.60 | −1.05 | −1.26 |
| 3.70 | −0.93 | −1.32 |
| 3.80 | −0.68 | −1.13 |
| 3.90 | −0.93 | −0.57 |
| 4.00 | −0.57 | 0.78 |
| 4.10 | −0.27 | 0.98 |
| 4.20 | 0.48 | 0.88 |
| 4.30 | 1.15 | 1.03 |
| 4.40 | 1.15 | 0.74 |
| 4.50 | 0.94 | 0.24 |
| 4.60 | 0.52 | −0.33 |
| 4.70 | −0.36 | −1.06 |
| 4.80 | −1.10 | −1.56 |
| 4.90 | −1.21 | −1.57 |
| 5.00 | −0.99 | −1.12 |
| 5.10 | −0.75 | −0.38 |
| 5.20 | −0.42 | 0.39 |
| 5.30 | 0.01 | 1.15 |
| 5.40 | 0.48 | 0.96 |
| 5.50 | 1.02 | 0.04 |
| 5.60 | 0.70 | −0.47 |
| 5.70 | −0.06 | −0.80 |
| 5.80 | −0.57 | −1.00 |
| 5.90 | −0.78 | −0.95 |
| 6.00 | −0.51 | −0.37 |
| 6.10 | 0.20 | 0.66 |
| 6.20 | 0.48 | 1.32 |
| 6.30 | 0.12 | 1.14 |
| 6.40 | 0.00 | 0.79 |
| 6.50 | 0.33 | 0.76 |
| 6.60 | 0.78 | 0.86 |
| 6.70 | 1.01 | 0.75 |
| 6.80 | 0.95 | 0.66 |
| 6.90 | 1.24 | 1.09 |
| 7.00 | 1.36 | 1.39 |
| 7.10 | 0.40 | 0.86 |
| 7.20 | −0.51 | 0.07 |
| 7.30 | −0.50 | −0.29 |
| 7.40 | −0.26 | −0.21 |
| 7.50 | −0.34 | −0.11 |
| 7.60 | −0.67 | −0.32 |
| 7.70 | −1.13 | −0.74 |
| 7.80 | −1.64 | −1.17 |
| 7.90 | −1.79 | −1.32 |
| 8.00 | −1.26 | −0.78 |

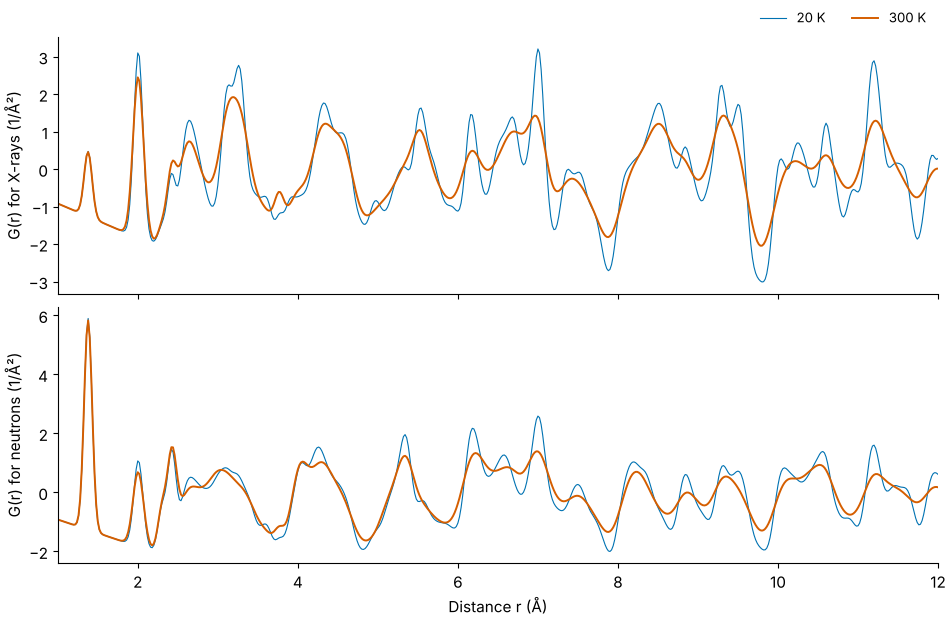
The reduced pair distribution function of S4 at 20 and 300 K, weighted for X-rays and for neutrons. The peaks' widths come from harmonic vibration alone, with no instrument's blur.

#### Kinetic energies and isotopes

An atom's kinetic energy K is half of its share of every mode's energy, and its mean force constant is its mass times its mean square angular frequency. K exceeds the classical 3kT/2 by an amount that, when hot, goes as the force constant over the mass, so among one element's sites the stiffest draws the heavy isotopes most. Modes too soft to count elsewhere are given their classical energy here. For a nominal isotope one unit heavier than the element's mean mass m, whether or not it has one, ln β = (K/kT − 3/2)/(m + 1), to first order in the mass. For the first site below at 300 K that is (89.267/25.852 − 1.5)/(10.81 + 1) = 165.37×10⁻³. Between two phases at equilibrium the difference of their 1000 ln β is the vibrational part of the fractionation, per thousand. In the heaviest elements the nucleus's size matters more.

| Element | Atoms | Nearest neighbour (Å) | K at 20 K (meV) | K at 300 K | K at 600 K | Force constant (N/m) | 1000 ln β at 300 K | At 600 K |
| --- | --- | --- | --- | --- | --- | --- | --- | --- |
| B | 2 | 1.360 | 83.444 | 89.267 | 109.645 | 620 | 165.37 | 52.55 |
| B | 2 | 1.362 | 82.938 | 88.798 | 109.278 | 612 | 163.83 | 51.95 |
| O | 2 | 1.392 | 45.047 | 58.328 | 88.865 | 307 | 44.49 | 12.87 |
| O | 2 | 1.394 | 45.226 | 58.577 | 89.023 | 311 | 45.05 | 13.05 |
| O | 2 | 1.360 | 42.138 | 57.514 | 88.704 | 308 | 42.63 | 12.68 |
| O | 2 | 1.362 | 44.148 | 58.328 | 89.102 | 318 | 44.49 | 13.14 |
| O | 2 | 1.394 | 44.959 | 58.271 | 88.837 | 306 | 44.36 | 12.84 |
| O | 2 | 1.388 | 46.976 | 59.621 | 89.640 | 328 | 47.43 | 13.75 |
| K | 1 | 2.749 | 11.624 | 40.067 | 78.208 | 41 | 1.24 | 0.31 |
| K | 2 | 2.594 | 13.901 | 40.650 | 78.505 | 59 | 1.81 | 0.46 |
| K | 2 | 2.562 | 14.425 | 40.805 | 78.586 | 64 | 1.96 | 0.50 |
| K | 1 | 2.590 | 14.447 | 40.946 | 78.659 | 69 | 2.09 | 0.53 |
| Cr | 1 | 2.001 | 28.952 | 47.106 | 81.970 | 373 | 6.08 | 1.61 |
| Cr | 1 | 1.982 | 29.957 | 47.588 | 82.231 | 395 | 6.43 | 1.71 |

### Limits

As a test, six supercells were drawn from the harmonic phonons' own distribution of displacements, with zero-point motion. This is the rms force that the harmonic constants miss in them, as a share of the whole, at the first of 100, 300 and 600 K where it passes 40%. The test's supercell is smaller than the phonons', and has harmonic constants of its own. A large share need not shift an element's mean frequency much.

| T (K) | All atoms of S4 | B | O | K | Cr |
| --- | --- | --- | --- | --- | --- |
| 600 | 30% | 24% | 33% | 43% | 27% |

The motion is harmonic, so the peaks are symmetric. These values have no error bar of their own. The potential has no spins, so magnetic order, its heat capacity and its coupling to the lattice are left out. For K in S4 43% of the rms force isn't harmonic at 600 K, so that element's motion is rough from there. No separate long-range electric term is added to the phonons, so the splitting of longitudinal from transverse optical modes is missing at Γ and rough near it. The list of K–K contacts stops at a gap after 3.491 Å. The next, at 3.861 Å, is still a close one, so the count doesn't give the coordination number. Neutrons are strongly absorbed by natural B, and that absorption is left out.

## Optical properties of K3CrB2O6 in polymorph S4

It is one ordered structure, in space group C2.

#### Set-up

The cell has 24 atoms, and these vectors in Å, which fix the axes x, y and z and all fractional coordinates: a₁ = (-6.1184, 0.0000, 0.0141); a₂ = (-3.0592, 6.2816, 0.0070); a₃ = (2.4212, 0.0000, -8.5359). The ground state is that of r²SCAN+rVV10 in VASP, at 600 eV on a 5×4×3 mesh, with 166 valence electrons. A Hubbard U − J of 2.2 eV on the d shell of Cr is added, as calculated in VASP for this composition, chosen within the range tried to match HSE06's moment, and the structure is kept as it was relaxed, without a U and with the relaxation's own spins. The spins are in the lowest collinear order that was found for a cell of 24 atoms, with all parallel.

(This output is printed above, under “Charges and bonding of K3CrB2O6 in polymorph S4”.)

Its density was then held while many empty bands were found on other meshes. ε₂ is the sum of the squared dipoles of all the vertical transitions at each energy, integrated by tetrahedra, and ε₁ follows from it by the Kramers–Kronig relation. This treats electrons and holes as independent, so it has no excitons, no local fields and no transitions that need a phonon. These are the optical run's main settings.

```
ENCUT = 600
NBANDS = 191
ISMEAR = -5
SIGMA = 0.03
ISPIN = 2
LDAU = True
LDAUL = -1 -1 -1 2
LDAUU = 0.0 0.0 0.0 2.2
METAGGA = R2SCAN
LUSE_VDW = True
BPARAM = 11.95
CPARAM = 0.0093
ICHARG = 11
LOPTICS = True
OMEGAMAX = 120
NEDOS = 12001
CSHIFT = 1e-06
```

#### Convergence

On the 4×4×3 mesh VASP's real part begins with the static tensor:

```
  frequency dependent      REAL DIELECTRIC FUNCTION (independent particle, no local field effects) density-density
     E(ev)        X           Y           Z          XY          YZ          ZX
    0.000000    2.698609    2.707349    2.997310    0.000000    0.000000    0.035191
```

On the 5×5×4 mesh VASP's real part begins with the static tensor:

```
  frequency dependent      REAL DIELECTRIC FUNCTION (independent particle, no local field effects) density-density
     E(ev)        X           Y           Z          XY          YZ          ZX
    0.000000    2.699022    2.706759    2.997066    0.000000    0.000000    0.035839
```

| Mesh | Distinct points | Bands | Complete to (eV) | Least direct gap (eV) | ε₁(0) along x | Along y | Along z | Mean |
| --- | --- | --- | --- | --- | --- | --- | --- | --- |
| 4×4×3 | 17 | 192 | 23.74 | 4.313 | 2.699 | 2.707 | 2.997 | 2.801 |
| 5×5×4 | 33 | 192 | 23.38 | 4.318 | 2.699 | 2.707 | 2.997 | 2.801 |

A run is complete up to its top band's lowest level, measured from the valence top. VASP rounds the number of bands up to suit its processors, so two meshes can have unlike numbers. The finer mesh is the one used from here on. As a check, the static limit was also summed directly from the dipoles at the mesh's points, as ε = 1 + (8π e²/V) Σ w r²/ΔE, where r² is the squared dipole as a mean over x, y and z, with e² = 14.400 eV Å, V = 327.85 Å³ and w each point's weight with its spins. That gives 2.799, against 2.801 from VASP. Up to 21 eV, where both runs are complete, this sum is 2.515 on the coarser mesh and 2.515 on the finer. The table shows how this sum and the oscillator strengths build up with the transitions' energy.

| Up to (eV) | ε₁(0) so far | Electrons' worth of strength |
| --- | --- | --- |
| 5 | 1.047 | 0.24 |
| 6 | 1.168 | 1.13 |
| 7 | 1.376 | 3.23 |
| 8 | 1.526 | 5.21 |
| 9 | 1.633 | 7.05 |
| 10 | 1.773 | 10.06 |
| 11 | 1.917 | 13.82 |
| 12 | 2.022 | 17.10 |
| 14 | 2.147 | 22.09 |
| 16 | 2.234 | 26.70 |
| 18 | 2.320 | 32.68 |
| 20 | 2.442 | 43.15 |
| 22 | 2.579 | 57.54 |
| 24 | 2.700 | 72.73 |
| 26 | 2.753 | 80.47 |
| 28 | 2.770 | 83.42 |
| 30 | 2.779 | 85.19 |
| all | 2.799 | 93.60 |

A complete set of bands would give about the cell's 166 electrons, so 72 are missing, all in transitions above 23.38 eV. One electron's strength at the energy ΔE adds (4π e² ħ²/mV)/ΔE² = 4.21 eV²/ΔE² to the static permittivity. So the permittivity here is too low, by at most 72 × 4.21/23.38² = 0.56, and by less as far as those transitions lie higher.

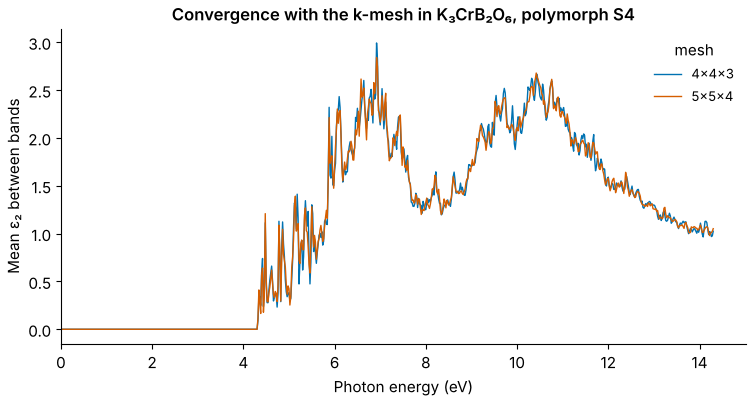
The mean ε₂ of transitions between bands on each k-mesh, as calculated, with no shift and no further smoothing.

#### The gap

The band edges were sought on the finer mesh and in a further run at the held density, at Γ and at the points where the band edges lay without a U. These are VASP's levels in eV round the gap, where the edges and the least direct gap lie.

```
 spin component 1
 k-point    17 :      -0.4000    0.2000    0.2500
  band No.  band energies     occupation
     85       2.7627      1.00000
     86       2.8354      1.00000
     87       7.1838      0.00000
     88       7.2251      0.00000
 spin component 1
 k-point    24 :      -0.4000   -0.2000    0.2500
  band No.  band energies     occupation
     85       2.7209      1.00000
     86       2.7978      1.00000
     87       7.1248      0.00000
     88       7.1893      0.00000
 spin component 1
 k-point     1 :       0.4000    0.0000    0.0000
  band No.  band energies     occupation
     85       2.7455      1.00000
     86       2.8100      1.00000
     87       7.1277      0.00000
     88       7.2299      0.00000
```

So r²SCAN+rVV10+U has the valence top at (-0.4, 0.2, 0.25), spin 1 and the conduction bottom at (-0.4, -0.2, 0.25), spin 1, and its gap is 7.1248 − 2.8354 = 4.289 eV. The least direct gap is 4.318 eV, at (0.4, 0, 0), spin 1.

A semilocal functional tends to make gaps too narrow, so the levels were calculated again in the hybrid HSE06, with no U. A gap needs fewer k-points than a spectrum does. It was run at 500 eV on a 3×2×2 mesh, with the points where the band edges lay without a U added at no weight where the mesh lacks them. r²SCAN+U was run first with the same settings and no rVV10, to give the starting orbitals and a gap to compare with.

```
 spin component 1
 k-point     1 :       0.0000    0.0000    0.0000
  band No.  band energies     occupation
     85       2.7199      1.00000
     86       2.8167      1.00000
     87       7.1487      0.00000
     88       7.2416      0.00000
 k-point     2 :       0.3333    0.0000    0.0000
  band No.  band energies     occupation
     85       2.7554      1.00000
     86       2.8224      1.00000
     87       7.1520      0.00000
     88       7.2404      0.00000
 k-point     3 :       0.0000    0.5000    0.0000
  band No.  band energies     occupation
     85       2.7819      1.00000
     86       2.8392      1.00000
     87       7.2223      0.00000
     88       7.2261      0.00000
 k-point     4 :       0.3333    0.5000    0.0000
  band No.  band energies     occupation
     85       2.7701      1.00000
     86       2.8281      1.00000
     87       7.1585      0.00000
     88       7.2633      0.00000
 k-point     5 :       0.0000    0.0000    0.5000
  band No.  band energies     occupation
     85       2.7686      1.00000
     86       2.8193      1.00000
     87       7.2339      0.00000
     88       7.2570      0.00000
 k-point     6 :       0.3333    0.0000    0.5000
  band No.  band energies     occupation
     85       2.7607      1.00000
     86       2.8363      1.00000
     87       7.1885      0.00000
     88       7.2490      0.00000
 k-point     7 :       0.0000    0.5000    0.5000
  band No.  band energies     occupation
     85       2.7430      1.00000
     86       2.7740      1.00000
     87       7.1925      0.00000
     88       7.2446      0.00000
 k-point     8 :       0.3333    0.5000    0.5000
  band No.  band energies     occupation
     85       2.7467      1.00000
     86       2.8295      1.00000
     87       7.1812      0.00000
     88       7.2450      0.00000
 spin component 2
 k-point     1 :       0.0000    0.0000    0.0000
  band No.  band energies     occupation
     79       2.0369      1.00000
     80       2.3163      1.00000
     81       7.3603      0.00000
     82       7.8914      0.00000
 k-point     2 :       0.3333    0.0000    0.0000
  band No.  band energies     occupation
     79       2.0352      1.00000
     80       2.2558      1.00000
     81       7.9411      0.00000
     82       7.9800      0.00000
 k-point     3 :       0.0000    0.5000    0.0000
  band No.  band energies     occupation
     79       2.1173      1.00000
     80       2.2059      1.00000
     81       7.8850      0.00000
     82       8.1144      0.00000
 k-point     4 :       0.3333    0.5000    0.0000
  band No.  band energies     occupation
     79       2.0531      1.00000
     80       2.2290      1.00000
     81       7.9772      0.00000
     82       8.0292      0.00000
 k-point     5 :       0.0000    0.0000    0.5000
  band No.  band energies     occupation
     79       2.1819      1.00000
     80       2.2245      1.00000
     81       7.8095      0.00000
     82       8.0146      0.00000
 k-point     6 :       0.3333    0.0000    0.5000
  band No.  band energies     occupation
     79       2.1210      1.00000
     80       2.2083      1.00000
     81       7.9837      0.00000
     82       7.9929      0.00000
 k-point     7 :       0.0000    0.5000    0.5000
  band No.  band energies     occupation
     79       2.0949      1.00000
     80       2.1620      1.00000
     81       7.9081      0.00000
     82       8.0723      0.00000
 k-point     8 :       0.3333    0.5000    0.5000
  band No.  band energies     occupation
     79       2.0958      1.00000
     80       2.2033      1.00000
     81       7.9721      0.00000
     82       8.0022      0.00000
```

Its gap is 7.1487 − 2.8392 = 4.309 eV, and its least direct gap among these few points 4.330 eV. The hybrid then took these settings and cycles.

```
ENCUT = 500
NBANDS = 98
ISPIN = 2
GGA = PE
LHFCALC = True
HFSCREEN = 0.20787
PRECFOCK = Fast
```

```
       N       E                     dE             d eps       ncg     rms          rms(c)
DAV:   1    -0.218075437726E+03   -0.21808E+03   -0.21810E+00  5000   0.143E+01    0.164E+00
DAV:   2    -0.218097553702E+03   -0.22116E-01   -0.17681E-01  6198   0.473E+00    0.172E+00
DAV:   3    -0.218094588447E+03    0.29653E-02   -0.24026E-02  5546   0.162E+00    0.133E+00
DAV:   4    -0.218093335862E+03    0.12526E-02   -0.63629E-03  4432   0.755E-01    0.994E-01
DAV:   5    -0.218092682224E+03    0.65364E-03   -0.12329E-03  2480   0.518E-01    0.753E-01
DAV:   6    -0.218092295758E+03    0.38647E-03   -0.10184E-03  2386   0.474E-01    0.564E-01
DAV:   7    -0.218092105863E+03    0.18990E-03   -0.78923E-04  2116   0.470E-01
   1 F= -.21809211E+03 E0= -.21809211E+03  d E =-.598435E-50  mag=     6.0000
```

These are its levels at every point that was run.

```
 spin component 1
 k-point     1 :       0.0000    0.0000    0.0000
  band No.  band energies     occupation
     85       2.0406      1.00000
     86       2.1451      1.00000
     87       7.4454      0.00000
     88       7.5512      0.00000
 k-point     2 :       0.3333    0.0000    0.0000
  band No.  band energies     occupation
     85       2.0791      1.00000
     86       2.1401      1.00000
     87       7.4487      0.00000
     88       7.5486      0.00000
 k-point     3 :       0.0000    0.5000    0.0000
  band No.  band energies     occupation
     85       2.1059      1.00000
     86       2.1592      1.00000
     87       7.5261      0.00000
     88       7.5408      0.00000
 k-point     4 :       0.3333    0.5000    0.0000
  band No.  band energies     occupation
     85       2.0956      1.00000
     86       2.1437      1.00000
     87       7.4557      0.00000
     88       7.5760      0.00000
 k-point     5 :       0.0000    0.0000    0.5000
  band No.  band energies     occupation
     85       2.0926      1.00000
     86       2.1404      1.00000
     87       7.5438      0.00000
     88       7.5708      0.00000
 k-point     6 :       0.3333    0.0000    0.5000
  band No.  band energies     occupation
     85       2.0834      1.00000
     86       2.1547      1.00000
     87       7.4888      0.00000
     88       7.5615      0.00000
 k-point     7 :       0.0000    0.5000    0.5000
  band No.  band energies     occupation
     85       2.0653      1.00000
     86       2.0890      1.00000
     87       7.4941      0.00000
     88       7.5619      0.00000
 k-point     8 :       0.3333    0.5000    0.5000
  band No.  band energies     occupation
     85       2.0721      1.00000
     86       2.1441      1.00000
     87       7.4810      0.00000
     88       7.5541      0.00000
 spin component 2
 k-point     1 :       0.0000    0.0000    0.0000
  band No.  band energies     occupation
     79       1.1948      1.00000
     80       1.4859      1.00000
     81       7.6265      0.00000
     82       8.0755      0.00000
 k-point     2 :       0.3333    0.0000    0.0000
  band No.  band energies     occupation
     79       1.2061      1.00000
     80       1.4235      1.00000
     81       8.1335      0.00000
     82       8.1868      0.00000
 k-point     3 :       0.0000    0.5000    0.0000
  band No.  band energies     occupation
     79       1.2804      1.00000
     80       1.3684      1.00000
     81       8.0753      0.00000
     82       8.2970      0.00000
 k-point     4 :       0.3333    0.5000    0.0000
  band No.  band energies     occupation
     79       1.2182      1.00000
     80       1.3959      1.00000
     81       8.1667      0.00000
     82       8.2236      0.00000
 k-point     5 :       0.0000    0.0000    0.5000
  band No.  band energies     occupation
     79       1.3590      1.00000
     80       1.3976      1.00000
     81       8.0179      0.00000
     82       8.2064      0.00000
 k-point     6 :       0.3333    0.0000    0.5000
  band No.  band energies     occupation
     79       1.2934      1.00000
     80       1.3719      1.00000
     81       8.1754      0.00000
     82       8.1820      0.00000
 k-point     7 :       0.0000    0.5000    0.5000
  band No.  band energies     occupation
     79       1.2623      1.00000
     80       1.3225      1.00000
     81       8.0992      0.00000
     82       8.2557      0.00000
 k-point     8 :       0.3333    0.5000    0.5000
  band No.  band energies     occupation
     79       1.2655      1.00000
     80       1.3664      1.00000
     81       8.1643      0.00000
     82       8.1915      0.00000
```

The valence top lies at (0, 0.5, 0) in spin 1 and the conduction bottom at Γ in spin 1, so the gap is 7.4454 − 2.1592 = 5.286 eV. Among these points the least direct gap is 5.300 eV, at Γ. At the same settings the hybrid thus changes the gap by +0.977 eV. Those settings, with no rVV10, a lower cutoff and fewer points, take the gap from r²SCAN+rVV10+U's 4.289 to 4.309 eV, which no error bar here covers. Against the gap of the spectrum's own bands, HSE06's lies 5.2862 − 4.2894 = 0.9968 eV higher. Moving all their empty levels up by that puts their least direct gap at 4.318 + 0.997 = 5.31 eV.

These are the gaps within each spin, from the levels of those two runs.

| Spin | r²SCAN+U (eV) | HSE06 (eV) | Change |
| --- | --- | --- | --- |
| 1 | 4.310 | 5.286 | +0.976 |
| 2 | 5.044 | 6.140 | +1.096 |

For an error bar both were run again on a 2×2×1 mesh. First r²SCAN+U, then HSE06:

```
 spin component 1
 k-point     3 :       0.0000    0.5000    0.0000
  band No.  band energies     occupation
     85       2.7848      1.00000
     86       2.8418      1.00000
     87       7.2253      0.00000
     88       7.2286      0.00000
 spin component 1
 k-point     2 :       0.5000    0.0000    0.0000
  band No.  band energies     occupation
     85       2.7656      1.00000
     86       2.8298      1.00000
     87       7.1502      0.00000
     88       7.2663      0.00000
```

```
 spin component 1
 k-point     3 :       0.0000    0.5000    0.0000
  band No.  band energies     occupation
     85       2.1098      1.00000
     86       2.1633      1.00000
     87       7.5335      0.00000
     88       7.5524      0.00000
 spin component 1
 k-point     2 :       0.5000    0.0000    0.0000
  band No.  band energies     occupation
     85       2.0926      1.00000
     86       2.1449      1.00000
     87       7.4510      0.00000
     88       7.5857      0.00000
```

Here the gaps are 7.1502 − 2.8418 = 4.308 eV and 7.4510 − 2.1633 = 5.288 eV, so the hybrid's change is +0.979 eV. HSE06's gaps on the two meshes differ by |5.2862 − 5.2877| = 0.0015 eV.

Spin–orbit coupling was left out, since without a U no p, d or f shell of arsenic or a heavier element makes up 5% of either band edge.

#### Which transitions are allowed

A transition's oscillator strength along an axis is f = ΔE |r|² / (ħ²/2m), with r the dipole between its two states, read from VASP's file WAVEDER. It is added up over degenerate levels, for one spin. ħ²/2m is 3.810 eV Å². Here and below, physical constants are CODATA's. V1 is the highest filled band and C1 the lowest empty one. Here a transition counts as allowed if f reaches 0.05 along some axis, as forbidden if it stays under 0.001, and as weak in between. These are the lowest at the points of the further run, among those from at most the 11 highest filled bands to at most the 7 lowest empty ones, with r²SCAN+rVV10+U's own energies.

At (0.4, 0, 0):

| ΔE (eV) | Spin | From | To | r² along x, y, z (Å²) | f along x | f along y | f along z | Kind |
| --- | --- | --- | --- | --- | --- | --- | --- | --- |
| 4.318 | 1 | V1 (Cr d 57% and O p 41%) | C1 (Cr d 78% and O p 14%) | 0.0012, 0.0095, 0.0000 | 0.0013 | 0.0107 | 0.0000 | weak |
| 4.382 | 1 | V2 (Cr d 63% and O p 35%) | C1 (Cr d 78% and O p 14%) | 0.0029, 0.0020, 0.0036 | 0.0034 | 0.0023 | 0.0041 | weak |
| 4.420 | 1 | V1 (Cr d 57% and O p 41%) | C2 (Cr d 75% and O p 17%) | 0.0003, 0.0163, 0.0495 | 0.0003 | 0.0189 | 0.0575 | allowed |
| 4.484 | 1 | V2 (Cr d 63% and O p 35%) | C2 (Cr d 75% and O p 17%) | 0.0007, 0.0229, 0.0164 | 0.0008 | 0.0269 | 0.0192 | weak |
| 4.511 | 1 | V1 (Cr d 57% and O p 41%) | C3 (Cr d 74% and O p 18%) | 0.0029, 0.0067, 0.0353 | 0.0034 | 0.0080 | 0.0418 | weak |
| 4.575 | 1 | V2 (Cr d 63% and O p 35%) | C3 (Cr d 74% and O p 18%) | 0.0015, 0.0089, 0.0225 | 0.0019 | 0.0107 | 0.0270 | weak |
| 4.617 | 1 | V3 (Cr d 63% and O p 33%) | C1 (Cr d 78% and O p 14%) | 0.0000, 0.0003, 0.0070 | 0.0000 | 0.0004 | 0.0085 | weak |
| 4.639 | 1 | V1 (Cr d 57% and O p 41%) | C4 (Cr d 75% and O p 19%) | 0.0154, 0.0002, 0.0538 | 0.0188 | 0.0003 | 0.0656 | allowed |
| 4.691 | 1 | V4 (Cr d 63% and O p 34%) | C1 (Cr d 78% and O p 14%) | 0.0031, 0.0033, 0.0053 | 0.0039 | 0.0041 | 0.0066 | weak |
| 4.703 | 1 | V2 (Cr d 63% and O p 35%) | C4 (Cr d 75% and O p 19%) | 0.0002, 0.0010, 0.0090 | 0.0003 | 0.0012 | 0.0112 | weak |
| 4.719 | 1 | V3 (Cr d 63% and O p 33%) | C2 (Cr d 75% and O p 17%) | 0.0001, 0.0024, 0.0208 | 0.0001 | 0.0030 | 0.0258 | weak |
| 4.755 | 1 | V5 (Cr d 61% and O p 36%) | C1 (Cr d 78% and O p 14%) | 0.0020, 0.0006, 0.0084 | 0.0025 | 0.0008 | 0.0104 | weak |

At Γ:

| ΔE (eV) | Spin | From | To | r² along x, y, z (Å²) | f along x | f along y | f along z | Kind |
| --- | --- | --- | --- | --- | --- | --- | --- | --- |
| 4.326 | 1 | V1 (Cr d 64% and O p 34%) | C1 (Cr d 79% and O p 13%) | 0.0000, 0.0000, 0.0000 | 0.0001 | 0.0000 | 0.0000 | forbidden |
| 4.357 | 1 | V1 (Cr d 64% and O p 34%) | C2 (K s 70% and O s 15%) | 0.0000, 0.0023, 0.0000 | 0.0000 | 0.0026 | 0.0000 | weak |
| 4.422 | 1 | V1 (Cr d 64% and O p 34%) | C3 (Cr d 76% and O p 18%) | 0.0000, 0.0000, 0.0000 | 0.0000 | 0.0000 | 0.0000 | forbidden |
| 4.424 | 1 | V2 (Cr d 63% and O p 34%) | C1 (Cr d 79% and O p 13%) | 0.0007, 0.0000, 0.0030 | 0.0008 | 0.0000 | 0.0035 | weak |
| 4.454 | 1 | V2 (Cr d 63% and O p 34%) | C2 (K s 70% and O s 15%) | 0.0000, 0.0000, 0.0000 | 0.0000 | 0.0000 | 0.0000 | forbidden |
| 4.520 | 1 | V2 (Cr d 63% and O p 34%) | C3 (Cr d 76% and O p 18%) | 0.0000, 0.0179, 0.0000 | 0.0000 | 0.0213 | 0.0000 | weak |
| 4.563 | 1 | V3 (Cr d 52% and O p 45%) | C1 (Cr d 79% and O p 13%) | 0.0000, 0.0040, 0.0000 | 0.0000 | 0.0049 | 0.0000 | weak |
| 4.568 | 1 | V1 (Cr d 64% and O p 34%) | C4 (Cr d 74% and O p 18%) | 0.0000, 0.0069, 0.0000 | 0.0000 | 0.0083 | 0.0000 | weak |
| 4.594 | 1 | V3 (Cr d 52% and O p 45%) | C2 (K s 70% and O s 15%) | 0.0051, 0.0000, 0.0525 | 0.0061 | 0.0000 | 0.0633 | allowed |
| 4.659 | 1 | V3 (Cr d 52% and O p 45%) | C3 (Cr d 76% and O p 18%) | 0.0023, 0.0000, 0.0294 | 0.0029 | 0.0000 | 0.0360 | weak |
| 4.665 | 1 | V2 (Cr d 63% and O p 34%) | C4 (Cr d 74% and O p 18%) | 0.0000, 0.0090, 0.0000 | 0.0000 | 0.0110 | 0.0000 | weak |
| 4.691 | 1 | V4 (Cr d 56% and O p 41%) | C1 (Cr d 79% and O p 13%) | 0.0000, 0.0064, 0.0000 | 0.0000 | 0.0079 | 0.0000 | weak |

The lowest transition, at (0.4, 0, 0), goes from Cr d 57% and O p 41% to Cr d 78% and O p 14%. It is weak, with f = 0.011 along y. The lowest allowed one at the points listed lies 0.102 eV higher, at (0.4, 0, 0).

#### The spectrum

These are rows of VASP's imaginary part, every 0.1 eV and then every 0.5, on the 5×5×4 mesh, from just under the gap, before any shift.

```
  frequency dependent IMAGINARY DIELECTRIC FUNCTION (independent particle, no local field effects) density-density
     E(ev)      X         Y         Z        XY        YZ        ZX
    4.100000    0.000000    0.000000    0.000000    0.000000    0.000000    0.000000
    4.200000    0.000000    0.000000    0.000000    0.000000    0.000000    0.000000
    4.300000    0.000000    0.000000    0.000000    0.000000    0.000000    0.000000
    4.400000    0.063285    0.494044    1.311980   -0.000000    0.000000   -0.027529
    4.500000    0.132531    0.256405    0.842257    0.000000    0.000000    0.069229
    4.600000    0.210050    0.357861    0.981134    0.000000    0.000000    0.325833
    4.700000    0.168290    0.314312    0.720853    0.000000    0.000000    0.038990
    4.800000    0.282162    0.326695    1.761850    0.000000    0.000000    0.129866
    4.900000    0.393429    0.310534    1.339538    0.000000    0.000000    0.289507
    5.000000    0.206785    0.350291    0.828187    0.000000    0.000000    0.255221
    5.100000    0.098872    1.644051    0.992750    0.000000   -0.000000    0.105773
    5.200000    0.135948    0.879380    2.686445    0.000000    0.000000    0.240030
    5.300000    0.185158    0.882044    1.567747    0.000000    0.000000    0.206646
    5.400000    0.359302    0.792687    1.979260    0.000000    0.000000    0.226831
    5.500000    0.776022    0.536026    2.858175    0.000000    0.000000    0.042017
    5.600000    0.448881    0.529840    1.145395   -0.000000    0.000000   -0.038411
    5.700000    0.772903    0.810177    1.659427   -0.000000    0.000000   -0.167539
    5.800000    0.742623    0.869159    1.884538    0.000000    0.000000    0.033616
    5.900000    1.353426    1.286779    2.477790    0.000000    0.000000    0.259877
    6.000000    1.325048    1.110113    2.628194    0.000000    0.000000    0.279149
    6.100000    1.938167    1.769975    3.106405    0.000000    0.000000    0.542811
    6.200000    1.357235    2.049674    1.504795    0.000000   -0.000000    0.109907
    6.300000    1.309488    2.603800    1.714128    0.000000   -0.000000    0.206368
    6.400000    1.271175    1.726152    2.322642    0.000000    0.000000    0.277756
    6.500000    1.406464    2.162127    2.600129    0.000000    0.000000    0.004660
    6.600000    1.386650    2.413420    3.278844    0.000000    0.000000    0.162428
    6.700000    1.310764    2.209555    2.327579   -0.000000    0.000000   -0.041226
    6.800000    2.231855    2.170061    2.720177   -0.000000    0.000000   -0.004973
    6.900000    2.200388    1.683826    3.517609   -0.000000    0.000000   -0.013232
    7.000000    1.886382    1.546603    3.062955    0.000000    0.000000    0.032037
    7.100000    2.085336    1.803353    3.252487   -0.000000    0.000000   -0.032228
    7.200000    1.360140    1.397912    2.477368    0.000000    0.000000    0.065243
    7.300000    1.721795    1.628049    2.643818    0.000000    0.000000    0.055347
    7.400000    1.976971    1.309113    3.174942    0.000000    0.000000    0.565768
    7.500000    1.888407    1.485907    2.417645    0.000000    0.000000    0.083782
    7.600000    2.350950    1.342108    1.786406    0.000000    0.000000    0.158922
    7.700000    1.471173    1.398058    1.100803    0.000000   -0.000000    0.042253
    7.800000    1.762695    1.415368    0.930446   -0.000000   -0.000000   -0.168945
    7.900000    1.457451    1.276451    0.853243   -0.000000   -0.000000   -0.037665
    8.000000    1.808838    1.352592    0.855888   -0.000000   -0.000000   -0.032251
    8.100000    1.819339    1.224765    0.927096   -0.000000   -0.000000   -0.157056
    8.200000    2.285960    1.551467    1.047166   -0.000000   -0.000000   -0.313504
    8.300000    1.769726    1.302335    1.026164    0.000000   -0.000000    0.031664
    8.400000    1.503783    1.286328    1.300420   -0.000000    0.000000   -0.007850
    8.500000    1.662365    1.012019    1.217562    0.000000    0.000000    0.141004
    8.600000    2.027365    1.322384    1.476836    0.000000    0.000000    0.318213
    8.700000    1.652681    1.388498    1.277895    0.000000   -0.000000    0.117257
    8.800000    1.602761    1.478646    1.168152   -0.000000   -0.000000   -0.045106
    8.900000    1.682505    1.501347    1.548709    0.000000    0.000000    0.048168
    9.000000    1.993087    1.456560    1.666791    0.000000    0.000000    0.079476
    9.100000    1.998726    1.628212    1.871451   -0.000000    0.000000   -0.124873
    9.200000    2.261398    1.783145    2.400633   -0.000000    0.000000   -0.190270
    9.300000    2.176467    1.804779    1.946474   -0.000000    0.000000   -0.080041
    9.400000    2.225186    1.774798    2.161352   -0.000000    0.000000   -0.005170
    9.500000    2.118984    2.069910    2.396158    0.000000    0.000000    0.029684
    9.600000    2.615940    2.374416    2.096978   -0.000000   -0.000000   -0.057614
    9.700000    2.748083    2.110647    2.353503   -0.000000    0.000000   -0.041169
    9.800000    2.337042    1.942559    2.126287    0.000000    0.000000    0.081259
    9.900000    2.294490    1.897937    2.179495    0.000000    0.000000    0.065236
   10.000000    2.101042    2.142999    2.107146    0.000000   -0.000000    0.007346
   10.100000    2.286559    2.225982    1.975456    0.000000   -0.000000    0.036851
   10.200000    2.509988    2.244241    2.090334    0.000000   -0.000000    0.197884
   10.300000    2.464171    2.613814    2.533437    0.000000   -0.000000    0.301830
   10.400000    2.455009    2.745505    2.653323    0.000000   -0.000000    0.308973
   10.500000    2.549151    2.612778    2.495007    0.000000   -0.000000    0.291407
   10.600000    2.358690    2.424939    2.423916    0.000000   -0.000000    0.062522
   10.700000    2.351453    2.280306    2.320798   -0.000000    0.000000   -0.033690
   10.800000    2.282359    2.191849    2.319685    0.000000    0.000000    0.002825
   10.900000    2.379128    2.409372    2.494894   -0.000000    0.000000   -0.034281
   11.000000    2.231828    2.485218    2.121135   -0.000000   -0.000000   -0.138710
   11.100000    2.350401    2.334739    2.124369    0.000000   -0.000000    0.016635
   11.200000    2.019528    2.060965    1.879843   -0.000000   -0.000000   -0.056560
   11.300000    2.219496    1.970911    1.767624   -0.000000   -0.000000   -0.058724
   11.400000    2.013783    1.914826    1.845979   -0.000000   -0.000000   -0.136054
   11.500000    1.861192    1.891515    1.626981   -0.000000   -0.000000   -0.101056
   11.600000    1.858035    1.947772    1.581361    0.000000   -0.000000    0.002736
   11.700000    1.921928    2.178509    1.666876    0.000000   -0.000000    0.027179
   11.800000    1.733658    1.851453    1.466286   -0.000000   -0.000000   -0.018105
   11.900000    1.804002    1.544281    1.534827    0.000000   -0.000000    0.001797
   12.000000    1.693861    1.541255    1.553032   -0.000000    0.000000   -0.046287
   12.100000    1.691035    1.523654    1.487683   -0.000000   -0.000000   -0.117142
   12.200000    1.694733    1.470820    1.388689   -0.000000   -0.000000   -0.164802
   12.300000    1.576366    1.548404    1.488498   -0.000000   -0.000000   -0.122458
   12.400000    1.588784    1.651824    1.550528   -0.000000   -0.000000   -0.061249
   12.500000    1.459662    1.539425    1.332154   -0.000000   -0.000000   -0.027972
   12.600000    1.396586    1.425025    1.287589    0.000000   -0.000000    0.016165
   12.700000    1.494771    1.367463    1.311544   -0.000000   -0.000000   -0.083886
   12.800000    1.387696    1.261059    1.204301    0.000000   -0.000000    0.025152
   12.900000    1.446611    1.265667    1.197128    0.000000   -0.000000    0.018084
   13.000000    1.278696    1.347922    1.147211    0.000000   -0.000000    0.079384
   13.100000    1.223595    1.226089    1.137982    0.000000   -0.000000    0.111603
   13.200000    1.165097    1.308582    1.000852   -0.000000   -0.000000   -0.011569
   13.300000    1.163698    1.366389    1.030091   -0.000000   -0.000000   -0.035252
   13.400000    1.090814    1.282353    0.996719   -0.000000   -0.000000   -0.009545
   13.500000    1.170897    1.253057    0.997717    0.000000   -0.000000    0.039106
   13.600000    1.124841    1.185399    0.963931   -0.000000   -0.000000   -0.020198
   13.700000    1.118090    1.201442    1.037795   -0.000000   -0.000000   -0.009986
   13.800000    0.997303    1.102822    0.906140    0.000000   -0.000000    0.011319
   13.900000    1.063314    1.118776    1.028287    0.000000   -0.000000    0.008945
   14.000000    1.093836    1.068674    1.016305    0.000000   -0.000000    0.022692
   14.100000    1.087379    0.986106    1.015654    0.000000    0.000000    0.003607
   14.200000    1.027351    1.009599    0.985846   -0.000000   -0.000000   -0.011449
   14.300000    1.092825    1.047426    1.033243    0.000000   -0.000000    0.055506
   14.500000    1.075102    1.034233    0.998928    0.000000   -0.000000    0.050005
   15.000000    0.957950    1.161269    0.999284    0.000000   -0.000000    0.012932
   15.500000    1.012968    1.034453    1.055239    0.000000    0.000000    0.070389
   16.000000    0.941847    0.913144    1.019424    0.000000    0.000000    0.069545
   16.500000    0.946135    1.035789    1.279626    0.000000    0.000000    0.022288
   17.000000    0.939437    1.028911    1.607335    0.000000    0.000000    0.006719
   17.500000    1.101502    1.061996    1.607917   -0.000000    0.000000   -0.002086
   18.000000    1.117922    1.206322    1.568367    0.000000    0.000000    0.068427
   18.500000    1.530019    1.453683    1.707504   -0.000000    0.000000   -0.030395
   19.000000    2.249305    1.720639    1.824092    0.000000    0.000000    0.115454
   19.500000    2.106715    1.966481    1.682376    0.000000   -0.000000    0.061881
   20.000000    1.843802    1.803794    2.799911   -0.000000    0.000000   -0.078918
   20.500000    2.071277    2.247183    2.853989    0.000000    0.000000    0.129769
   21.000000    2.004811    2.001729    2.340833    0.000000    0.000000    0.075006
   21.500000    2.252013    2.167650    2.075236   -0.000000   -0.000000   -0.154785
   22.000000    2.421668    1.907620    1.925049   -0.000000    0.000000   -0.075694
   22.500000    2.633003    1.973056    1.966299   -0.000000   -0.000000   -0.225670
   23.000000    2.450983    2.027685    1.935826   -0.000000   -0.000000   -0.194781
```

Every transition under 30 eV was moved up by the 0.997 eV that brings the gap to HSE06's, with its dipole kept, and ε₁ was found again. That takes the mean static permittivity from 2.80 to 2.64, with principal values from 2.56 to 2.81.

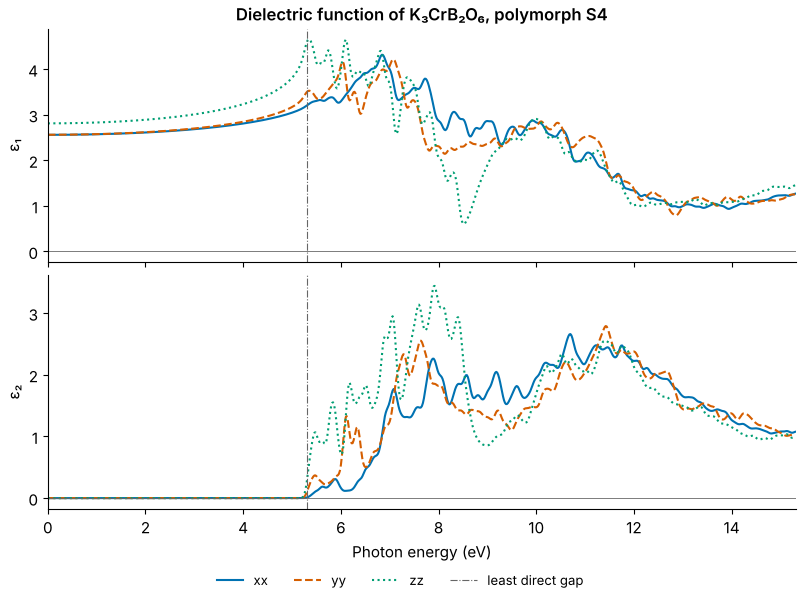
The real (top) and imaginary (bottom) diagonal parts of the dielectric tensor from independent transitions in r²SCAN+rVV10+U, moved up by 1.00 eV to HSE06's gap, smoothed by 0.05 eV.

The table gives the tensor that results, in the axes above, each value as a mean over 0.02 eV. The complex index is n + ik = √ε, the absorption coefficient is α = 4πk/λ, and the reflectance face on is |(√ε − 1)/(√ε + 1)|². In the table n, k and α are those of the mean of the tensor's diagonal, and R is the mean over its three principal polarisations.

| Energy (eV) | ε₁ xx | ε₁ yy | ε₁ zz | ε₁ xz | ε₂ xx | ε₂ yy | ε₂ zz | ε₂ xz | n | k | α (1/µm) | R (%) |
| --- | --- | --- | --- | --- | --- | --- | --- | --- | --- | --- | --- | --- |
| 0.0 | 2.56 | 2.56 | 2.81 | 0.03 | 0.00 | 0.00 | 0.00 | 0.00 | 1.626 | 0.000 | 0.00 | 5.7 |
| 0.5 | 2.56 | 2.56 | 2.82 | 0.03 | 0.00 | 0.00 | 0.00 | 0.00 | 1.627 | 0.000 | 0.00 | 5.7 |
| 1.0 | 2.57 | 2.57 | 2.83 | 0.03 | 0.00 | 0.00 | 0.00 | 0.00 | 1.631 | 0.000 | 0.00 | 5.7 |
| 1.5 | 2.59 | 2.59 | 2.85 | 0.03 | 0.00 | 0.00 | 0.00 | 0.00 | 1.636 | 0.000 | 0.00 | 5.8 |
| 2.0 | 2.61 | 2.62 | 2.89 | 0.03 | 0.00 | 0.00 | 0.00 | 0.00 | 1.645 | 0.000 | 0.00 | 5.9 |
| 2.5 | 2.64 | 2.65 | 2.94 | 0.04 | 0.00 | 0.00 | 0.00 | 0.00 | 1.657 | 0.000 | 0.00 | 6.1 |
| 3.0 | 2.68 | 2.70 | 3.01 | 0.04 | 0.00 | 0.00 | 0.00 | 0.00 | 1.672 | 0.000 | 0.00 | 6.3 |
| 3.5 | 2.74 | 2.76 | 3.10 | 0.04 | 0.00 | 0.00 | 0.00 | 0.00 | 1.693 | 0.000 | 0.00 | 6.6 |
| 4.0 | 2.81 | 2.85 | 3.23 | 0.05 | 0.00 | 0.00 | 0.00 | 0.00 | 1.721 | 0.000 | 0.00 | 7.0 |
| 4.4 | 2.88 | 2.94 | 3.38 | 0.06 | 0.00 | 0.00 | 0.00 | 0.00 | 1.751 | 0.000 | 0.00 | 7.4 |
| 4.5 | 2.90 | 2.97 | 3.43 | 0.06 | 0.00 | 0.00 | 0.00 | 0.00 | 1.761 | 0.000 | 0.00 | 7.6 |
| 4.6 | 2.93 | 3.00 | 3.48 | 0.06 | 0.00 | 0.00 | 0.00 | 0.00 | 1.771 | 0.000 | 0.00 | 7.7 |
| 4.7 | 2.95 | 3.03 | 3.55 | 0.07 | 0.00 | 0.00 | 0.00 | 0.00 | 1.782 | 0.000 | 0.00 | 7.9 |
| 4.8 | 2.98 | 3.07 | 3.62 | 0.07 | 0.00 | 0.00 | 0.00 | 0.00 | 1.795 | 0.000 | 0.00 | 8.1 |
| 4.9 | 3.01 | 3.12 | 3.70 | 0.07 | 0.00 | 0.00 | 0.00 | 0.00 | 1.810 | 0.000 | 0.00 | 8.3 |
| 5.0 | 3.04 | 3.17 | 3.81 | 0.08 | 0.00 | 0.00 | 0.00 | 0.00 | 1.827 | 0.000 | 0.00 | 8.5 |
| 5.1 | 3.08 | 3.23 | 3.94 | 0.08 | 0.00 | 0.00 | 0.00 | 0.00 | 1.849 | 0.000 | 0.00 | 8.9 |
| 5.2 | 3.13 | 3.32 | 4.15 | 0.09 | 0.00 | 0.00 | 0.00 | 0.00 | 1.880 | 0.000 | 0.00 | 9.3 |
| 5.3 | 3.20 | 3.55 | 4.72 | 0.07 | 0.00 | 0.00 | 0.00 | 0.00 | 1.955 | 0.000 | 0.00 | 10.4 |
| 5.4 | 3.30 | 3.53 | 4.79 | 0.14 | 0.07 | 0.44 | 1.23 | -0.04 | 1.974 | 0.147 | 8.03 | 10.9 |
| 5.5 | 3.24 | 3.12 | 3.41 | 0.38 | 0.14 | 0.31 | 1.04 | 0.05 | 1.810 | 0.137 | 7.65 | 8.6 |
| 5.6 | 3.37 | 3.35 | 4.29 | 0.25 | 0.23 | 0.34 | 1.06 | 0.37 | 1.921 | 0.142 | 8.09 | 10.2 |
| 5.7 | 3.32 | 3.52 | 4.23 | -0.03 | 0.16 | 0.29 | 0.73 | 0.04 | 1.924 | 0.102 | 5.88 | 10.1 |
| 5.8 | 3.32 | 3.54 | 3.59 | 0.06 | 0.25 | 0.30 | 1.60 | 0.08 | 1.876 | 0.190 | 11.20 | 10.0 |
| 5.9 | 3.26 | 3.76 | 3.32 | 0.23 | 0.41 | 0.37 | 1.35 | 0.29 | 1.866 | 0.190 | 11.36 | 9.7 |
| 6.0 | 3.27 | 4.00 | 3.79 | 0.03 | 0.18 | 0.31 | 0.70 | 0.21 | 1.923 | 0.103 | 6.27 | 10.1 |
| 6.1 | 3.46 | 3.98 | 5.16 | 0.16 | 0.12 | 1.69 | 1.18 | 0.15 | 2.064 | 0.241 | 14.93 | 12.7 |
| 6.2 | 3.57 | 3.37 | 3.40 | -0.14 | 0.13 | 0.74 | 2.26 | 0.22 | 1.877 | 0.278 | 17.45 | 10.8 |
| 6.3 | 3.75 | 3.78 | 3.65 | -0.09 | 0.18 | 0.93 | 1.40 | 0.16 | 1.942 | 0.215 | 13.72 | 11.0 |
| 6.4 | 3.76 | 2.76 | 3.81 | 0.07 | 0.33 | 0.76 | 1.88 | 0.20 | 1.875 | 0.264 | 17.13 | 10.2 |
| 6.5 | 3.91 | 3.39 | 3.86 | -0.22 | 0.69 | 0.53 | 2.49 | 0.07 | 1.954 | 0.316 | 20.83 | 11.8 |
| 6.6 | 4.04 | 3.72 | 3.47 | -0.04 | 0.49 | 0.56 | 1.20 | -0.06 | 1.943 | 0.192 | 12.87 | 10.8 |
| 6.7 | 3.98 | 3.63 | 4.03 | 0.12 | 0.76 | 0.80 | 1.66 | -0.16 | 1.988 | 0.270 | 18.33 | 11.7 |
| 6.8 | 4.28 | 3.91 | 4.45 | 0.24 | 0.75 | 0.87 | 1.91 | 0.05 | 2.072 | 0.284 | 19.59 | 13.0 |
| 6.9 | 4.21 | 3.92 | 3.47 | 0.14 | 1.37 | 1.26 | 2.59 | 0.17 | 2.014 | 0.433 | 30.25 | 13.4 |
| 7.0 | 4.13 | 4.09 | 4.10 | 0.47 | 1.41 | 1.13 | 2.67 | 0.34 | 2.070 | 0.420 | 29.79 | 13.9 |
| 7.1 | 3.65 | 4.40 | 2.44 | 0.04 | 1.97 | 1.79 | 3.05 | 0.57 | 1.957 | 0.580 | 41.74 | 14.5 |
| 7.2 | 3.44 | 3.90 | 3.00 | -0.20 | 1.41 | 2.08 | 1.51 | 0.12 | 1.908 | 0.437 | 31.87 | 11.7 |
| 7.3 | 3.48 | 3.32 | 3.77 | -0.05 | 1.30 | 2.58 | 1.71 | 0.19 | 1.938 | 0.480 | 35.54 | 12.7 |
| 7.4 | 3.42 | 3.12 | 3.73 | -0.22 | 1.26 | 1.73 | 2.33 | 0.27 | 1.907 | 0.464 | 34.80 | 12.1 |
| 7.5 | 3.68 | 3.30 | 3.65 | -0.27 | 1.46 | 2.22 | 2.73 | -0.03 | 1.960 | 0.544 | 41.37 | 13.6 |
| 7.6 | 3.43 | 3.10 | 3.02 | -0.28 | 1.40 | 2.52 | 3.37 | 0.14 | 1.896 | 0.641 | 49.35 | 14.2 |
| 7.7 | 3.95 | 2.40 | 2.90 | -0.06 | 1.42 | 2.24 | 2.41 | -0.01 | 1.839 | 0.550 | 42.92 | 12.6 |
| 7.8 | 3.66 | 2.00 | 3.00 | -0.26 | 2.20 | 2.12 | 2.69 | -0.02 | 1.816 | 0.644 | 50.92 | 13.2 |
| 7.9 | 3.34 | 2.57 | 2.68 | -0.10 | 2.31 | 1.80 | 3.69 | -0.03 | 1.835 | 0.708 | 56.71 | 14.1 |
| 8.0 | 2.94 | 2.44 | 1.99 | 0.11 | 1.87 | 1.60 | 3.05 | 0.00 | 1.694 | 0.642 | 52.09 | 12.1 |
| 8.1 | 2.71 | 2.18 | 2.11 | 0.06 | 2.05 | 1.78 | 3.32 | 0.03 | 1.683 | 0.708 | 58.09 | 12.7 |
| 8.2 | 2.78 | 2.27 | 1.45 | 0.05 | 1.38 | 1.43 | 2.49 | 0.05 | 1.575 | 0.560 | 46.58 | 10.2 |
| 8.3 | 3.13 | 2.14 | 1.73 | 0.07 | 1.69 | 1.59 | 2.62 | 0.08 | 1.641 | 0.600 | 50.43 | 11.1 |
| 8.4 | 2.99 | 2.38 | 1.43 | 0.05 | 1.96 | 1.34 | 3.16 | 0.50 | 1.643 | 0.656 | 55.83 | 12.2 |
| 8.5 | 3.04 | 2.33 | 0.54 | -0.28 | 1.87 | 1.46 | 2.33 | 0.09 | 1.533 | 0.617 | 53.15 | 12.2 |
| 8.6 | 2.51 | 2.49 | 0.75 | -0.11 | 2.23 | 1.33 | 1.66 | 0.12 | 1.501 | 0.581 | 50.60 | 10.3 |
| 8.7 | 2.60 | 2.34 | 1.04 | -0.29 | 1.51 | 1.42 | 1.11 | 0.03 | 1.482 | 0.454 | 40.04 | 7.5 |
| 8.8 | 2.70 | 2.31 | 1.36 | -0.19 | 1.75 | 1.40 | 0.93 | -0.17 | 1.524 | 0.446 | 39.82 | 7.3 |
| 8.9 | 2.75 | 2.27 | 1.66 | -0.03 | 1.48 | 1.29 | 0.85 | -0.02 | 1.543 | 0.391 | 35.28 | 6.8 |
| 9.0 | 2.90 | 2.40 | 1.90 | -0.17 | 1.80 | 1.36 | 0.85 | -0.03 | 1.604 | 0.417 | 38.00 | 7.7 |
| 9.1 | 2.96 | 2.42 | 2.17 | -0.17 | 1.82 | 1.22 | 0.92 | -0.16 | 1.637 | 0.403 | 37.16 | 7.9 |
| 9.2 | 2.51 | 2.49 | 2.24 | 0.11 | 2.22 | 1.55 | 1.04 | -0.30 | 1.630 | 0.492 | 45.87 | 9.0 |
| 9.3 | 2.17 | 2.24 | 2.31 | 0.13 | 1.74 | 1.27 | 1.03 | 0.03 | 1.558 | 0.432 | 40.75 | 7.5 |
| 9.4 | 2.62 | 2.37 | 2.50 | 0.10 | 1.50 | 1.28 | 1.30 | -0.01 | 1.634 | 0.415 | 39.57 | 8.1 |
| 9.5 | 2.72 | 2.57 | 2.44 | 0.16 | 1.66 | 1.02 | 1.22 | 0.15 | 1.652 | 0.393 | 37.88 | 8.1 |
| 9.6 | 2.65 | 2.75 | 2.48 | -0.04 | 1.99 | 1.32 | 1.45 | 0.31 | 1.687 | 0.470 | 45.76 | 9.4 |
| 9.7 | 2.54 | 2.77 | 2.43 | -0.18 | 1.65 | 1.40 | 1.26 | 0.11 | 1.664 | 0.433 | 42.52 | 8.7 |
| 9.8 | 2.76 | 2.63 | 2.62 | -0.18 | 1.61 | 1.47 | 1.17 | -0.05 | 1.687 | 0.420 | 41.72 | 8.8 |
| 9.9 | 2.91 | 2.67 | 2.88 | -0.08 | 1.70 | 1.51 | 1.50 | 0.03 | 1.739 | 0.452 | 45.32 | 9.7 |
| 10.0 | 2.79 | 2.74 | 2.99 | -0.16 | 1.98 | 1.48 | 1.71 | 0.07 | 1.755 | 0.491 | 49.74 | 10.4 |
| 10.1 | 2.86 | 2.98 | 2.85 | -0.16 | 2.04 | 1.66 | 1.94 | -0.14 | 1.782 | 0.527 | 53.96 | 11.1 |
| 10.2 | 2.61 | 2.71 | 2.70 | 0.02 | 2.25 | 1.77 | 2.37 | -0.20 | 1.745 | 0.610 | 63.07 | 11.8 |
| 10.3 | 2.56 | 2.60 | 2.42 | 0.06 | 2.15 | 1.77 | 1.90 | -0.06 | 1.690 | 0.575 | 60.00 | 10.7 |
| 10.4 | 2.39 | 2.82 | 2.42 | 0.02 | 2.17 | 1.77 | 2.15 | -0.01 | 1.702 | 0.596 | 62.78 | 11.2 |
| 10.5 | 2.76 | 2.78 | 2.55 | -0.02 | 2.14 | 2.07 | 2.42 | 0.00 | 1.759 | 0.628 | 66.88 | 12.2 |
| 10.6 | 2.61 | 2.51 | 2.02 | 0.11 | 2.56 | 2.34 | 2.08 | -0.03 | 1.689 | 0.688 | 73.90 | 12.3 |
| 10.7 | 2.29 | 2.29 | 2.20 | 0.11 | 2.77 | 2.10 | 2.36 | -0.05 | 1.668 | 0.722 | 78.28 | 12.7 |
| 10.8 | 1.98 | 2.31 | 1.99 | 0.11 | 2.34 | 1.91 | 2.12 | 0.09 | 1.593 | 0.666 | 72.94 | 11.2 |
| 10.9 | 1.96 | 2.42 | 1.92 | 0.03 | 2.28 | 1.91 | 2.17 | 0.02 | 1.595 | 0.665 | 73.47 | 11.2 |
| 11.0 | 2.15 | 2.48 | 2.05 | 0.08 | 2.10 | 2.09 | 2.11 | 0.00 | 1.626 | 0.647 | 72.09 | 11.1 |
| 11.1 | 2.17 | 2.60 | 1.99 | 0.17 | 2.30 | 2.22 | 1.95 | 0.05 | 1.638 | 0.658 | 74.07 | 11.4 |
| 11.2 | 2.04 | 2.51 | 2.20 | 0.19 | 2.50 | 2.30 | 2.11 | 0.22 | 1.653 | 0.696 | 79.02 | 12.1 |
| 11.3 | 1.80 | 2.42 | 2.23 | 0.06 | 2.44 | 2.61 | 2.53 | 0.28 | 1.654 | 0.764 | 87.51 | 13.3 |
| 11.4 | 1.81 | 2.28 | 1.84 | -0.07 | 2.45 | 2.80 | 2.63 | 0.30 | 1.622 | 0.809 | 93.53 | 13.9 |
| 11.5 | 1.59 | 1.65 | 1.69 | -0.23 | 2.52 | 2.60 | 2.51 | 0.28 | 1.529 | 0.832 | 96.95 | 13.8 |
| 11.6 | 1.67 | 1.56 | 1.43 | -0.28 | 2.33 | 2.41 | 2.39 | 0.07 | 1.482 | 0.802 | 94.29 | 13.0 |
| 11.7 | 1.86 | 1.80 | 1.61 | -0.18 | 2.40 | 2.35 | 2.36 | -0.04 | 1.534 | 0.773 | 91.65 | 12.6 |
| 11.8 | 1.28 | 1.52 | 1.23 | -0.23 | 2.31 | 2.26 | 2.36 | 0.02 | 1.417 | 0.816 | 97.53 | 13.0 |
| 11.9 | 1.35 | 1.48 | 1.07 | -0.10 | 2.37 | 2.40 | 2.47 | -0.01 | 1.421 | 0.849 | 102.42 | 13.7 |
| 12.0 | 1.36 | 1.39 | 0.98 | -0.10 | 2.23 | 2.47 | 2.11 | -0.13 | 1.384 | 0.819 | 99.65 | 12.9 |
| 12.1 | 1.27 | 1.17 | 1.07 | -0.02 | 2.32 | 2.30 | 2.09 | 0.02 | 1.359 | 0.824 | 101.07 | 12.9 |
| 12.2 | 1.30 | 1.16 | 1.00 | -0.14 | 2.02 | 2.04 | 1.88 | -0.06 | 1.312 | 0.753 | 93.13 | 11.3 |
| 12.3 | 1.07 | 1.25 | 1.05 | -0.08 | 2.17 | 1.96 | 1.76 | -0.07 | 1.301 | 0.755 | 94.16 | 11.3 |
| 12.4 | 1.22 | 1.38 | 1.02 | -0.08 | 2.04 | 1.95 | 1.84 | -0.14 | 1.322 | 0.736 | 92.48 | 10.9 |
| 12.5 | 1.11 | 1.17 | 1.04 | 0.00 | 1.88 | 1.91 | 1.65 | -0.11 | 1.271 | 0.714 | 90.44 | 10.3 |
| 12.6 | 1.10 | 1.08 | 1.05 | 0.03 | 1.87 | 1.94 | 1.58 | 0.01 | 1.260 | 0.714 | 91.14 | 10.3 |
| 12.7 | 1.03 | 0.95 | 1.00 | 0.00 | 1.90 | 2.12 | 1.63 | 0.03 | 1.249 | 0.754 | 97.06 | 11.2 |
| 12.8 | 0.97 | 0.84 | 1.04 | -0.07 | 1.73 | 1.82 | 1.48 | -0.02 | 1.200 | 0.699 | 90.63 | 9.9 |
| 12.9 | 0.92 | 0.75 | 1.08 | -0.07 | 1.79 | 1.53 | 1.52 | 0.00 | 1.177 | 0.684 | 89.47 | 9.7 |
| 13.0 | 0.97 | 0.95 | 1.06 | -0.09 | 1.67 | 1.50 | 1.52 | -0.05 | 1.193 | 0.656 | 86.45 | 8.9 |
| 13.1 | 1.05 | 1.13 | 1.08 | -0.05 | 1.68 | 1.52 | 1.49 | -0.12 | 1.224 | 0.640 | 85.02 | 8.6 |
| 13.2 | 1.06 | 1.17 | 1.15 | -0.02 | 1.69 | 1.45 | 1.40 | -0.16 | 1.227 | 0.616 | 82.45 | 8.1 |
| 13.3 | 0.97 | 1.12 | 1.12 | 0.03 | 1.58 | 1.52 | 1.49 | -0.12 | 1.212 | 0.630 | 84.96 | 8.4 |
| 13.4 | 0.88 | 1.13 | 0.97 | 0.04 | 1.57 | 1.63 | 1.53 | -0.06 | 1.195 | 0.659 | 89.49 | 9.0 |
| 13.5 | 0.97 | 1.16 | 1.07 | 0.07 | 1.46 | 1.56 | 1.34 | -0.03 | 1.198 | 0.607 | 83.03 | 7.9 |
| 13.6 | 1.05 | 1.14 | 1.08 | 0.03 | 1.41 | 1.45 | 1.31 | 0.01 | 1.194 | 0.582 | 80.22 | 7.3 |
| 13.7 | 1.04 | 0.93 | 0.97 | 0.06 | 1.49 | 1.37 | 1.29 | -0.08 | 1.157 | 0.597 | 82.95 | 7.6 |
| 13.8 | 1.01 | 1.10 | 1.08 | 0.09 | 1.40 | 1.26 | 1.20 | 0.02 | 1.169 | 0.550 | 76.90 | 6.6 |
| 13.9 | 0.92 | 1.23 | 1.07 | 0.07 | 1.43 | 1.30 | 1.20 | 0.02 | 1.175 | 0.557 | 78.43 | 6.8 |
| 14.0 | 0.97 | 1.14 | 1.08 | 0.03 | 1.26 | 1.37 | 1.14 | 0.07 | 1.164 | 0.539 | 76.55 | 6.4 |
| 14.1 | 0.98 | 1.08 | 1.08 | -0.05 | 1.21 | 1.22 | 1.13 | 0.10 | 1.146 | 0.517 | 73.95 | 6.0 |
| 14.2 | 1.10 | 1.28 | 1.17 | -0.05 | 1.19 | 1.34 | 1.02 | -0.01 | 1.196 | 0.495 | 71.24 | 5.6 |
| 14.3 | 1.05 | 1.13 | 1.16 | -0.01 | 1.17 | 1.37 | 1.02 | -0.03 | 1.170 | 0.506 | 73.41 | 5.8 |
| 14.4 | 1.08 | 1.02 | 1.26 | 0.02 | 1.09 | 1.28 | 1.01 | -0.01 | 1.165 | 0.484 | 70.66 | 5.4 |
| 14.5 | 1.10 | 1.03 | 1.20 | 0.01 | 1.15 | 1.22 | 0.98 | 0.03 | 1.158 | 0.482 | 70.89 | 5.3 |
| 14.6 | 1.11 | 1.11 | 1.33 | 0.00 | 1.12 | 1.18 | 0.95 | -0.02 | 1.181 | 0.460 | 68.04 | 5.0 |
| 14.7 | 1.14 | 1.10 | 1.31 | 0.02 | 1.11 | 1.20 | 1.02 | -0.01 | 1.185 | 0.470 | 69.96 | 5.2 |
| 14.8 | 1.19 | 1.17 | 1.44 | 0.03 | 1.01 | 1.12 | 0.93 | 0.02 | 1.202 | 0.425 | 63.80 | 4.5 |
| 14.9 | 1.21 | 1.10 | 1.42 | 0.02 | 1.06 | 1.11 | 1.03 | 0.01 | 1.200 | 0.444 | 67.07 | 4.8 |
| 15.0 | 1.25 | 1.17 | 1.43 | 0.01 | 1.10 | 1.08 | 1.02 | 0.02 | 1.214 | 0.440 | 66.87 | 4.7 |
| 15.1 | 1.27 | 1.19 | 1.45 | -0.05 | 1.09 | 0.99 | 1.03 | 0.00 | 1.219 | 0.426 | 65.13 | 4.5 |
| 15.2 | 1.19 | 1.24 | 1.33 | 0.05 | 1.03 | 1.01 | 0.98 | -0.01 | 1.196 | 0.421 | 64.83 | 4.3 |
| 15.3 | 1.28 | 1.25 | 1.46 | 0.02 | 1.09 | 1.04 | 1.02 | 0.05 | 1.229 | 0.427 | 66.29 | 4.6 |
| 15.5 | 1.23 | 1.39 | 1.50 | -0.03 | 1.07 | 1.03 | 1.00 | 0.05 | 1.244 | 0.415 | 65.20 | 4.5 |
| 16.0 | 1.29 | 1.37 | 1.52 | -0.03 | 0.96 | 1.17 | 1.00 | 0.01 | 1.250 | 0.417 | 67.60 | 4.5 |
| 16.5 | 1.39 | 1.31 | 1.72 | -0.02 | 1.00 | 1.03 | 1.05 | 0.07 | 1.279 | 0.402 | 67.29 | 4.5 |
| 17.0 | 1.47 | 1.44 | 1.73 | 0.01 | 0.94 | 0.91 | 1.01 | 0.07 | 1.296 | 0.368 | 63.46 | 4.1 |
| 17.5 | 1.47 | 1.50 | 1.89 | -0.08 | 0.95 | 1.02 | 1.28 | 0.02 | 1.336 | 0.406 | 71.98 | 5.0 |
| 18.0 | 1.71 | 1.64 | 1.88 | 0.05 | 0.94 | 1.03 | 1.59 | 0.00 | 1.387 | 0.427 | 77.96 | 5.7 |
| 18.5 | 1.84 | 1.74 | 1.77 | -0.02 | 1.12 | 1.07 | 1.62 | 0.00 | 1.409 | 0.450 | 84.45 | 6.2 |
| 19.0 | 1.96 | 1.75 | 1.70 | -0.09 | 1.13 | 1.20 | 1.59 | 0.07 | 1.420 | 0.460 | 88.60 | 6.5 |
| 19.5 | 2.08 | 1.88 | 1.68 | -0.03 | 1.52 | 1.45 | 1.71 | -0.02 | 1.470 | 0.531 | 104.98 | 8.0 |
| 20.0 | 2.15 | 2.10 | 1.83 | 0.16 | 2.25 | 1.74 | 1.84 | 0.14 | 1.554 | 0.624 | 126.52 | 10.1 |
| 20.5 | 1.45 | 1.50 | 1.70 | -0.10 | 2.09 | 1.96 | 1.69 | 0.06 | 1.417 | 0.676 | 140.53 | 10.1 |
| 21.0 | 1.35 | 1.30 | 1.85 | 0.05 | 1.83 | 1.78 | 2.81 | -0.09 | 1.434 | 0.746 | 158.84 | 11.4 |
| 21.5 | 1.33 | 1.31 | 0.73 | -0.01 | 2.09 | 2.27 | 2.91 | 0.12 | 1.377 | 0.879 | 191.49 | 14.3 |
| 22.0 | 1.23 | 0.89 | 0.39 | -0.38 | 2.00 | 2.00 | 2.33 | 0.08 | 1.247 | 0.847 | 188.89 | 14.1 |
| 22.5 | 1.32 | 0.80 | 0.31 | -0.24 | 2.25 | 2.16 | 2.07 | -0.15 | 1.248 | 0.865 | 197.29 | 14.7 |
| 23.0 | 0.78 | 0.49 | 0.20 | -0.09 | 2.43 | 1.90 | 1.92 | -0.09 | 1.148 | 0.908 | 211.78 | 15.9 |
| 23.5 | 0.42 | 0.53 | 0.22 | -0.15 | 2.67 | 1.98 | 1.98 | -0.23 | 1.147 | 0.963 | 229.26 | 17.3 |
| 24.0 | 0.09 | 0.24 | -0.05 | 0.15 | 2.46 | 2.02 | 1.93 | -0.19 | 1.055 | 1.012 | 246.05 | 19.5 |

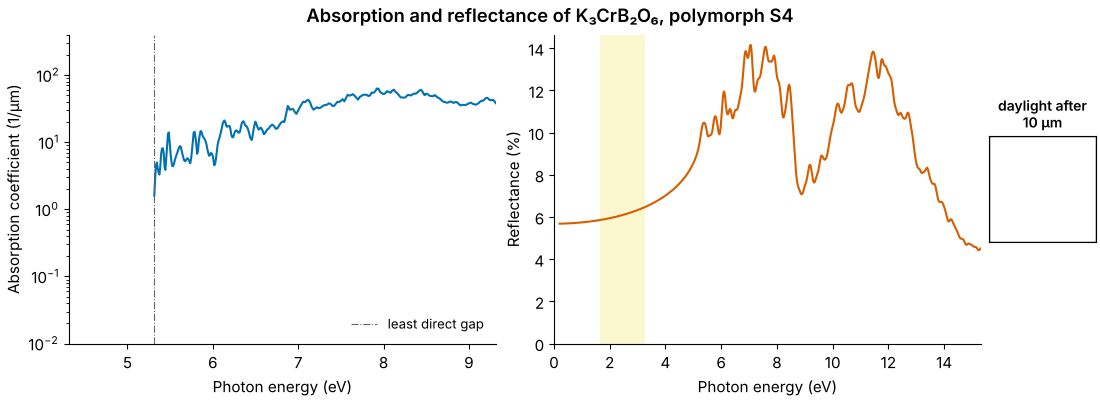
The absorption coefficient of the mean permittivity (left), and the reflectance face on as a mean over polarisations, smoothed by 0.05 eV (middle), moved up by 1.00 eV to HSE06's gap. Yellow marks the visible range. The square is the colour of daylight after 10 µm of the crystal, with no loss to reflection.

Daylight that has passed 10 µm of the crystal has the CIELAB coordinates L* 100, a* 0, b* 0, which is colourless. With no shift it has L* 100, a* 0, b* 0, which is colourless. Daylight and the eye are the CIE's standards, D65 and the observer of 1931.

These are the most prominent peaks of the mean ε₂ between bands below 15 eV, after smoothing by 0.1 eV. The shares are those of the transitions within 0.25 eV of each, by the shells on which they start and end.

| Energy (eV) | ε₂ | Largest shares |
| --- | --- | --- |
| 7.90 | 2.42 | O p → Cr d 57% and O p → O p 10% |
| 11.42 | 2.53 | O p → K d 36%, O p → Cr d 12% and O p → O p 9% |

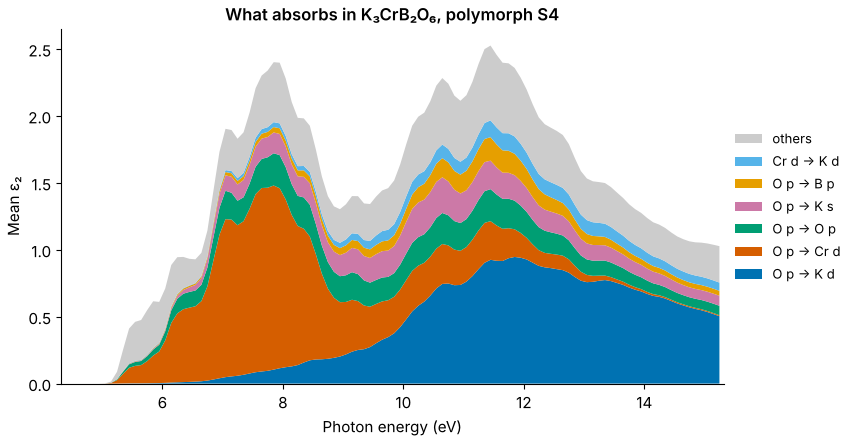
The mean ε₂, moved up by 1.00 eV to HSE06's gap, smoothed by 0.1 eV and split by the shells on which its transitions start and end. The shares are those at the coarser mesh's points, by the states' weights in the atoms' spheres.

#### Energy loss and films

A fast electron loses energy in proportion to −Im(1/ε), which peaks at a plasmon, where ε₁ passes through zero. A peak at which ε₁ stays far from zero comes from transitions between bands, and the main plasmon can lie above the range shown. Local fields, which are left out, move such peaks, and transitions above 30 eV count here only by their static part.

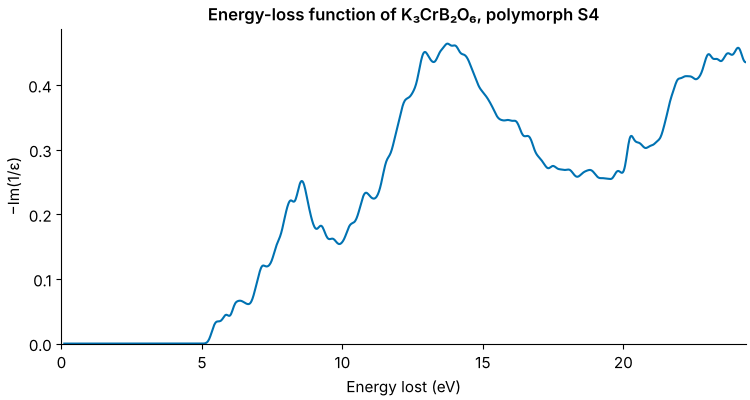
The loss function of the mean permittivity, as fast electrons would see it at small angles, moved up by 1.00 eV to HSE06's gap, smoothed by 0.1 eV.

| Peak (eV) | −Im(1/ε) | ε₁ there | ε₂ there |
| --- | --- | --- | --- |
| 8.56 | 0.25 | 1.96 | 1.70 |
| 13.74 | 0.46 | 1.02 | 1.31 |

A free-standing film of thickness d passes the share |(1 − r²) e^(iδ) / (1 − r² e^(2iδ))|² of the light, with r = (√ε − 1)/(√ε + 1) and δ = 2π √ε d/λ. The table gives it in %, for the mean permittivity.

| Wavelength (nm) | 50 nm | 200 nm | 1000 nm |
| --- | --- | --- | --- |
| 193 | 45.5 | 5.2 | 0.0 |
| 248 | 81.8 | 98.9 | 81.8 |
| 355 | 76.8 | 97.6 | 76.9 |
| 405 | 78.8 | 81.5 | 86.0 |
| 486 | 82.3 | 81.2 | 92.8 |
| 589 | 86.2 | 96.5 | 80.1 |
| 656 | 88.2 | 100.0 | 100.0 |
| 1064 | 94.7 | 81.4 | 98.8 |
| 1550 | 97.4 | 80.5 | 97.5 |
| 2500 | 99.0 | 88.0 | 85.5 |

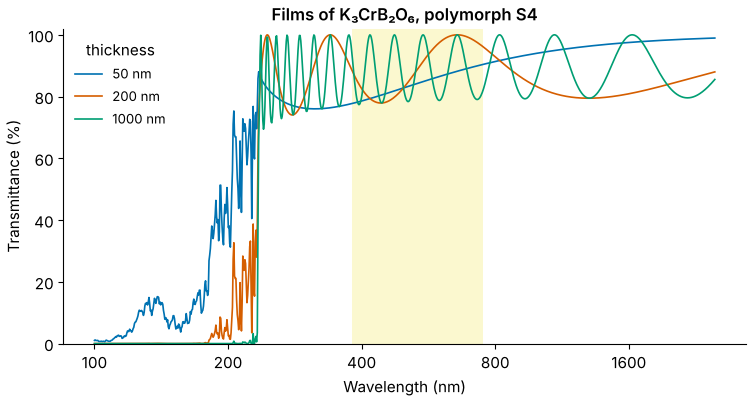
The transmittance of free-standing films of fine grains, with their interference fringes, moved up by 1.00 eV to HSE06's gap. Yellow marks the visible range.

#### Refractive index

Under the gap the principal indices are the roots of the tensor's eigenvalues, and the birefringence is the greatest less the least. The lattice's part, which lowers the index in the infrared, is left out.

| Wavelength (nm) | Least | Middle | Greatest | Mean | Birefringence |
| --- | --- | --- | --- | --- | --- |
| 248 | 1.743 | 1.780 | 1.953 | 1.825 | 0.210 |
| 355 | 1.653 | 1.661 | 1.762 | 1.692 | 0.109 |
| 405 | 1.638 | 1.645 | 1.738 | 1.674 | 0.100 |
| 486 | 1.625 | 1.630 | 1.718 | 1.658 | 0.092 |
| 589 | 1.616 | 1.620 | 1.704 | 1.647 | 0.088 |
| 656 | 1.613 | 1.616 | 1.698 | 1.642 | 0.086 |
| 1064 | 1.604 | 1.606 | 1.685 | 1.632 | 0.081 |
| 1550 | 1.601 | 1.603 | 1.681 | 1.628 | 0.080 |
| 2500 | 1.600 | 1.601 | 1.679 | 1.627 | 0.079 |
| 5000 | 1.599 | 1.601 | 1.678 | 1.626 | 0.079 |

The Abbe number is (n₅₈₉ − 1)/(n₄₈₆ − n₆₅₆) = 0.6467/0.01523 = 42. Infrared phonons and excitons, which are missing, would both lower it.

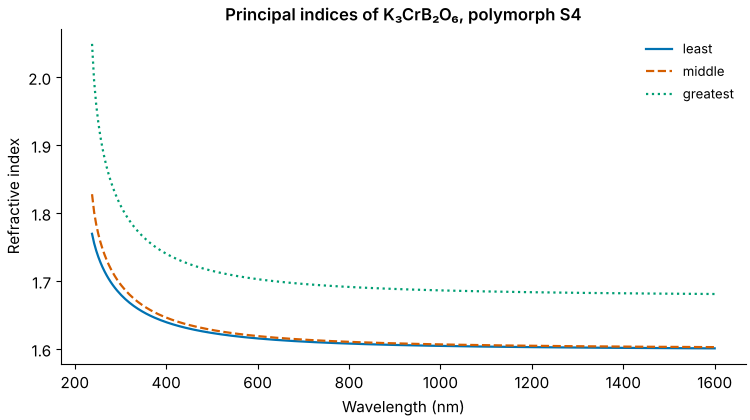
The three principal refractive indices where the crystal doesn't absorb by direct transitions, moved up by 1.00 eV to HSE06's gap. The lattice's part is left out.

Up to 3.99 eV the mean permittivity fits Sellmeier's form n² = 1.8111 + 0.8329 λ²/(λ² − 0.02648), with λ in µm, and misses by 2.3e-04 as a root mean square. From it come the group index, n − λ dn/dλ, and the dispersion of the group velocity, λ³/(2πc²) d²n/dλ². The lattice's part, which turns the dispersion negative in the infrared, is left out.

| Wavelength (nm) | Index | Group index | Dispersion (fs²/mm) |
| --- | --- | --- | --- |
| 355 | 1.693 | 1.859 | 413 |
| 405 | 1.675 | 1.789 | 303 |
| 486 | 1.658 | 1.730 | 213 |
| 589 | 1.647 | 1.692 | 156 |
| 656 | 1.643 | 1.678 | 133 |
| 1064 | 1.632 | 1.645 | 73 |
| 1550 | 1.629 | 1.635 | 48 |
| 2500 | 1.627 | 1.629 | 29 |

#### Error bars

Each value was found again from the coarser mesh's spectrum, and with the gap raised by its own error bar. Its error bar is the root of the sum of the two changes' squares. That covers the sampling of the Brillouin zone alone. The last column has each value with r²SCAN+rVV10+U's own gap, and so shows how much it hangs on the functional. Neither covers excitons, local fields or the lattice's motion.

|  | Finer mesh | Coarser mesh | Gap raised by its error bar | ± | With no shift |
| --- | --- | --- | --- | --- | --- |
| Mean electronic permittivity after the shift | 2.644 | 2.644 | 2.644 | 0.001 | 2.801 |
| Least principal permittivity | 2.556 | 2.556 | 2.556 | 0.000 | 2.695 |
| Greatest principal permittivity | 2.815 | 2.815 | 2.814 | 0.001 | 3.001 |
| Mean index at 589 nm | 1.6467 | 1.6468 | 1.6466 | 0.0002 | 1.7041 |
| Birefringence at 589 nm without local fields | 0.0876 | 0.0878 | 0.0876 | 0.0002 | 0.1058 |
| Abbe number | 42.5 | 42.5 | 42.5 | 0.0 | 30.0 |
| Energy at which absorption first reaches 1 per µm (eV) | 5.315 | 5.315 | 5.316 | 0.002 | 4.318 |
| Absorption 0.5 eV above the least direct gap (1/µm) | 7.07 | 6.81 | 6.39 | 0.73 | 4.46 |
| Absorption 1 eV above the least direct gap (1/µm) | 14.19 | 12.41 | 13.89 | 1.81 | 11.24 |
| Reflectance at 589 nm (%) | 5.97 | 5.98 | 5.97 | 0.00 | 6.78 |

The error bar of HSE06's gaps is the 0.0015 eV between its two meshes, and covers the mesh alone.

#### Limits

The shift rests on HSE06. Another hybrid can give another gap, which the error bars don't cover.

Local fields differ between the axes, so they can change the birefringence by far more than its error bar here. A self-consistent response to a field includes them, and this spectrum doesn't.

Transitions within an open shell (d–d or f–f), which are weak but can set a crystal's colour, aren't described by independent electrons. Nor are the multiplets and the pull of a hole left in such a shell, so an edge that starts on one is rough.



Further known sources of error: the limited number of empty bands.

## Carrier masses of K3CrB2O6 (S4)

The bands are VASP's, in r²SCAN, with a Hubbard U where the polymorph has one.

The values are those of state S4, which stands for the polymorph.

### The bands

The cell, in Å, is the one relaxed in r²SCAN+rVV10, with 24 atoms. Tensors below are in its Cartesian frame, directions in square brackets are the nearest short multiples of its vectors, within 8°, and k-points are fractions of its reciprocal vectors.

```
   -6.1184     0.0000     0.0141
   -3.0592     6.2816     0.0071
    2.4212     0.0000    -8.5359
```

The density was found in r²SCAN+U without spin–orbit coupling, in VASP, with plane waves to 500 eV on a 5×5×3 mesh. rVV10, which serves the forces, is left out. U − J is 2.2 eV on Cr d, as fixed by matching HSE06's moment in this compound. The moments were started parallel, as in the lowest of the calculated orders, and the cell ended with 6.0 μB. That state is kept at every temperature. That parts the two spins' edges by 536 meV for holes and 219 meV for electrons. Once heat disorders the moments both spins would count alike, which can double a band's effective density of states and add up to (k/e) ln 2 to the size of its Seebeck coefficient.

VASP printed these iterations, with the energy, its change and the residuals:

```
       N       E                     dE             d eps       ncg     rms          rms(c)
DAV:   1     0.343864477810E+04    0.34386E+04   -0.69644E+04 11456   0.161E+03
DAV:   2     0.422407858898E+03   -0.30162E+04   -0.28989E+04 17748   0.910E+02
DAV:   3    -0.242318688978E+03   -0.66473E+03   -0.63247E+03 20716   0.431E+02
DAV:   4    -0.329569797382E+03   -0.87251E+02   -0.85238E+02 20736   0.164E+02
DAV:   5    -0.337359600298E+03   -0.77898E+01   -0.75404E+01 20736   0.630E+01
DAV:   6    -0.338555272161E+03   -0.11957E+01   -0.11372E+01 20720   0.189E+01    0.526E+01
DAV:   7    -0.240144552523E+03    0.98411E+02   -0.17133E+02 19384   0.786E+01    0.239E+01
DAV:   8    -0.240968073711E+03   -0.82352E+00   -0.16852E+01 19616   0.305E+01    0.178E+01
DAV:   9    -0.240078284759E+03    0.88979E+00   -0.79034E+00 19152   0.181E+01    0.111E+01
DAV:  10    -0.240113037305E+03   -0.34753E-01   -0.24476E+00 19232   0.990E+00    0.587E+00
DAV:  11    -0.240229058793E+03   -0.11602E+00   -0.36336E-01 19112   0.472E+00    0.172E+00
DAV:  12    -0.240250892038E+03   -0.21833E-01   -0.88151E-02 18880   0.379E+00    0.896E-01
DAV:  13    -0.240254742214E+03   -0.38502E-02   -0.14332E-02 19728   0.104E+00    0.715E-01
DAV:  14    -0.240260616268E+03   -0.58741E-02   -0.74566E-03 18360   0.801E-01    0.250E-01
DAV:  15    -0.240261846957E+03   -0.12307E-02   -0.17551E-03 19144   0.471E-01    0.854E-02
DAV:  16    -0.240261924899E+03   -0.77942E-04   -0.12208E-04  9624   0.182E-01    0.485E-02
DAV:  17    -0.240261997985E+03   -0.73087E-04   -0.44860E-04 15248   0.144E-01    0.359E-02
DAV:  18    -0.240261994106E+03    0.38788E-05   -0.23189E-05  8632   0.818E-02
   1 F= -.24026199E+03 E0= -.24026199E+03  d E =-.115451E-35  mag=     6.0003
```

Transport needs the bands' slopes within a few kT of each edge, which a uniform mesh smooths over where a valley is narrow. So the levels were found on an 8×8×6 mesh. No band bends sharply enough near an edge to need a finer spacing there. The mesh has 114 distinct k-points. 16 valence and 13 conduction levels come within 1.2 eV of the edges, and BoltzTraP2 fitted each by a Fourier series that reaches 94 Å in real space. The density, the levels and the fit took 2555 s on 16 CPUs (Intel Xeon @ 2.80GHz).

These are the levels in eV that VASP returned at those k-points, beginning with the nearest to either edge. V1 is the highest valence level and C1 the lowest conduction level.

| k | V3 | V2 | V1 | C1 | C2 | C3 |
| --- | --- | --- | --- | --- | --- | --- |
| (0.5, 0.25, −0.167) | 2.5288 | 2.7374 | 2.8130 | 7.1406 | 7.2166 | 7.3579 |
| (0.5, 0.25, 0.333) | 2.5448 | 2.7785 | 2.8536 | 7.2270 | 7.2410 | 7.3257 |
| (0.5, 0.125, −0.167) | 2.5321 | 2.7448 | 2.8184 | 7.1443 | 7.2243 | 7.3531 |
| (0.375, −0.375, −0.333) | 2.5637 | 2.7722 | 2.8505 | 7.2167 | 7.2403 | 7.2975 |
| (0.375, 0.125, −0.167) | 2.5522 | 2.7389 | 2.8123 | 7.1451 | 7.2169 | 7.3790 |
| (0.5, 0.125, 0.333) | 2.5476 | 2.7716 | 2.8503 | 7.2029 | 7.2467 | 7.3237 |
| (0.375, −0.375, −0.167) | 2.5564 | 2.7835 | 2.8493 | 7.1948 | 7.2660 | 7.3483 |
| (0.375, −0.375, 0.167) | 2.5140 | 2.7445 | 2.8145 | 7.1473 | 7.2424 | 7.3276 |
| (0.5, 0, 0) | 2.5198 | 2.7631 | 2.8282 | 7.1480 | 7.2649 | 7.3255 |
| (0.25, −0.375, −0.167) | 2.5800 | 2.7856 | 2.8472 | 7.1982 | 7.2636 | 7.3232 |
| (0.5, 0.25, 0.167) | 2.5244 | 2.7804 | 2.8472 | 7.1977 | 7.2644 | 7.3382 |
| (0, 0, 0) | 2.5810 | 2.7204 | 2.8174 | 7.1492 | 7.2425 | 7.3090 |
| (0.5, 0.25, −0.333) | 2.5510 | 2.7335 | 2.8194 | 7.1505 | 7.2083 | 7.3525 |
| (0.5, 0, 0.5) | 2.5552 | 2.7540 | 2.8448 | 7.1724 | 7.2577 | 7.3044 |
| (0.375, 0.125, 0.333) | 2.5233 | 2.7776 | 2.8446 | 7.2205 | 7.2448 | 7.3343 |
| (0.375, 0, 0) | 2.5288 | 2.7593 | 2.8250 | 7.1510 | 7.2472 | 7.3506 |
| (0.125, 0, 0) | 2.5714 | 2.7279 | 2.8184 | 7.1511 | 7.2397 | 7.3838 |
| (0.25, 0.125, −0.167) | 2.5678 | 2.7341 | 2.8125 | 7.1513 | 7.2280 | 7.3829 |
| (0.375, 0.5, −0.333) | 2.5613 | 2.7645 | 2.8439 | 7.1880 | 7.2391 | 7.3225 |
| (0.5, 0.125, 0.5) | 2.5537 | 2.7565 | 2.8429 | 7.1772 | 7.2430 | 7.3168 |
| (0.5, 0.125, 0) | 2.5114 | 2.7638 | 2.8280 | 7.1527 | 7.2559 | 7.3338 |
| (0.5, 0.125, 0.167) | 2.5300 | 2.7747 | 2.8428 | 7.1830 | 7.2602 | 7.3338 |
| (0.375, 0.5, 0.167) | 2.5195 | 2.7518 | 2.8221 | 7.1530 | 7.2503 | 7.3245 |
| (0.25, 0.125, 0) | 2.5429 | 2.7384 | 2.8193 | 7.1533 | 7.2348 | 7.3756 |
| (0, 0.125, 0) | 2.5859 | 2.7284 | 2.8210 | 7.1535 | 7.2361 | 7.3619 |
| (0.25, 0, 0) | 2.5497 | 2.7452 | 2.8207 | 7.1537 | 7.2361 | 7.3780 |
| (0.25, 0.5, −0.167) | 2.5781 | 2.7798 | 2.8417 | 7.1878 | 7.2484 | 7.3447 |
| (0.375, 0, −0.167) | 2.5543 | 2.7552 | 2.8228 | 7.1542 | 7.2274 | 7.3729 |
| (0.5, 0.25, 0.5) | 2.5524 | 2.7590 | 2.8411 | 7.1835 | 7.2299 | 7.3263 |
| (0.25, 0, −0.167) | 2.5694 | 2.7436 | 2.8171 | 7.1545 | 7.2297 | 7.3793 |
| (0.375, 0.125, 0) | 2.5159 | 2.7531 | 2.8233 | 7.1545 | 7.2337 | 7.3575 |
| (0.375, 0.5, 0) | 2.5336 | 2.7678 | 2.8284 | 7.1545 | 7.2647 | 7.3396 |
| (0.375, −0.375, 0.333) | 2.5410 | 2.7270 | 2.8137 | 7.1547 | 7.2196 | 7.3183 |
| (0.375, 0.125, 0.5) | 2.5411 | 2.7673 | 2.8407 | 7.1909 | 7.2423 | 7.3381 |
| (0.375, 0, 0.5) | 2.5478 | 2.7588 | 2.8402 | 7.1821 | 7.2528 | 7.3090 |
| (0, 0.5, 0) | 2.6017 | 2.7823 | 2.8401 | 7.2227 | 7.2270 | 7.3726 |
| (0.5, 0, 0.333) | 2.5509 | 2.7557 | 2.8397 | 7.1744 | 7.2326 | 7.3348 |
| (0.5, 0.125, −0.333) | 2.5512 | 2.7402 | 2.8259 | 7.1564 | 7.2154 | 7.3475 |
| (0.375, 0.125, 0.167) | 2.4948 | 2.7701 | 2.8386 | 7.1898 | 7.2482 | 7.3314 |
| (0.375, 0.5, −0.167) | 2.5564 | 2.7733 | 2.8384 | 7.1744 | 7.2450 | 7.3616 |
| (0.125, 0, −0.167) | 2.5697 | 2.7307 | 2.8205 | 7.1573 | 7.2404 | 7.3634 |
| (0.125, 0.5, 0) | 2.5914 | 2.7804 | 2.8378 | 7.1952 | 7.2494 | 7.3674 |
| (0.375, 0, 0.333) | 2.5326 | 2.7625 | 2.8377 | 7.1919 | 7.2441 | 7.3161 |
| (0.5, 0.25, 0) | 2.4977 | 2.7644 | 2.8278 | 7.1580 | 7.2474 | 7.3416 |
| (0.125, 0.25, 0) | 2.5802 | 2.7431 | 2.8237 | 7.1584 | 7.2351 | 7.3822 |
| (0, 0.375, 0) | 2.6005 | 2.7726 | 2.8370 | 7.2012 | 7.2280 | 7.3764 |
| (0.375, 0.5, 0.5) | 2.5554 | 2.7497 | 2.8366 | 7.1781 | 7.2486 | 7.2932 |
| (0.5, 0, 0.167) | 2.5349 | 2.7605 | 2.8312 | 7.1590 | 7.2427 | 7.3419 |
| (0.25, 0.375, 0) | 2.5598 | 2.7614 | 2.8252 | 7.1592 | 7.2433 | 7.3773 |
| (0.125, 0.5, −0.167) | 2.5915 | 2.7801 | 2.8359 | 7.2003 | 7.2463 | 7.3282 |
| (0.25, −0.375, 0) | 2.5650 | 2.7804 | 2.8356 | 7.1771 | 7.2780 | 7.3510 |
| (0.25, −0.375, −0.333) | 2.5737 | 2.7680 | 2.8354 | 7.2153 | 7.2379 | 7.2798 |
| (0.375, 0.125, −0.333) | 2.5525 | 2.7479 | 2.8237 | 7.1606 | 7.2178 | 7.3680 |
| (0.25, 0.125, 0.5) | 2.5280 | 2.7695 | 2.8348 | 7.2148 | 7.2396 | 7.3519 |
| (0.25, 0.5, −0.333) | 2.5702 | 2.7654 | 2.8336 | 7.2004 | 7.2382 | 7.2975 |
| (0.25, 0.125, 0.333) | 2.4957 | 2.7748 | 2.8334 | 7.2301 | 7.2357 | 7.3445 |
| (0, 0.125, 0.167) | 2.5602 | 2.7354 | 2.8252 | 7.1622 | 7.2420 | 7.3750 |
| (0.125, 0.25, −0.167) | 2.5775 | 2.7454 | 2.8244 | 7.1624 | 7.2380 | 7.3634 |
| (0.375, −0.375, 0) | 2.5298 | 2.7734 | 2.8315 | 7.1626 | 7.2771 | 7.3328 |
| (0.375, 0, −0.333) | 2.5563 | 2.7546 | 2.8327 | 7.1688 | 7.2271 | 7.3506 |
| (0.25, 0.125, 0.167) | 2.4912 | 2.7569 | 2.8324 | 7.1847 | 7.2389 | 7.3537 |
| (0, 0, 0.167) | 2.5531 | 2.7292 | 2.8261 | 7.1633 | 7.2463 | 7.3660 |
| (0.25, 0.5, 0) | 2.5643 | 2.7755 | 2.8321 | 7.1706 | 7.2612 | 7.3665 |
| (0.375, −0.375, 0.5) | 2.5590 | 2.7458 | 2.8321 | 7.1823 | 7.2292 | 7.2959 |
| (0.375, 0, 0.167) | 2.5132 | 2.7625 | 2.8319 | 7.1691 | 7.2540 | 7.3255 |
| (0.125, 0.375, 0) | 2.5881 | 2.7653 | 2.8316 | 7.1771 | 7.2367 | 7.3799 |
| (0.25, 0, 0.5) | 2.5316 | 2.7648 | 2.8313 | 7.2066 | 7.2439 | 7.3249 |
| (0.25, 0.5, 0.167) | 2.5293 | 2.7540 | 2.8154 | 7.1649 | 7.2589 | 7.3228 |
| (0.125, 0.375, −0.167) | 2.5864 | 2.7660 | 2.8306 | 7.1799 | 7.2385 | 7.3520 |
| (0.25, 0.375, −0.333) | 2.5609 | 2.7591 | 2.8300 | 7.1831 | 7.2351 | 7.3272 |
| (0.25, −0.375, 0.167) | 2.5291 | 2.7532 | 2.8133 | 7.1656 | 7.2690 | 7.3074 |
| (0.125, 0, −0.333) | 2.5392 | 2.7471 | 2.8295 | 7.1897 | 7.2417 | 7.3587 |
| (0, 0.25, 0) | 2.5951 | 2.7497 | 2.8293 | 7.1702 | 7.2312 | 7.3748 |
| (0.25, 0, 0.333) | 2.5025 | 2.7680 | 2.8290 | 7.2120 | 7.2420 | 7.3293 |
| (0.25, 0.375, −0.167) | 2.5736 | 2.7634 | 2.8289 | 7.1670 | 7.2353 | 7.3681 |
| (0.25, 0, 0.167) | 2.5045 | 2.7567 | 2.8287 | 7.1774 | 7.2400 | 7.3548 |
| (0.375, 0.5, 0.333) | 2.5396 | 2.7420 | 2.8247 | 7.1672 | 7.2309 | 7.3156 |
| (0, 0, 0.333) | 2.5174 | 2.7517 | 2.8282 | 7.2026 | 7.2522 | 7.3865 |
| (0.25, 0.375, 0.167) | 2.5228 | 2.7557 | 2.8211 | 7.1675 | 7.2465 | 7.3451 |
| (0.125, 0, 0.167) | 2.5270 | 2.7416 | 2.8280 | 7.1717 | 7.2413 | 7.3849 |
| (0.25, 0, −0.333) | 2.5513 | 2.7523 | 2.8278 | 7.1769 | 7.2308 | 7.3511 |
| (0.25, 0.125, −0.333) | 2.5476 | 2.7492 | 2.8272 | 7.1767 | 7.2282 | 7.3612 |
| (0.25, −0.375, 0.333) | 2.5264 | 2.7290 | 2.8001 | 7.1687 | 7.2460 | 7.2843 |
| (0.125, 0.25, 0.167) | 2.5420 | 2.7482 | 2.8227 | 7.1701 | 7.2374 | 7.3837 |
| (0.125, 0, 0.333) | 2.4890 | 2.7634 | 2.8250 | 7.2146 | 7.2447 | 7.3709 |
| (0, 0.5, 0.167) | 2.5880 | 2.7735 | 2.8248 | 7.2144 | 7.2322 | 7.3338 |
| (0, 0.25, 0.167) | 2.5746 | 2.7510 | 2.8236 | 7.1716 | 7.2373 | 7.3725 |
| (0.125, 0, 0.5) | 2.5116 | 2.7674 | 2.8239 | 7.2315 | 7.2444 | 7.3549 |
| (0, 0.375, 0.167) | 2.5849 | 2.7670 | 2.8238 | 7.1963 | 7.2337 | 7.3523 |
| (0.25, 0.375, 0.5) | 2.5412 | 2.7536 | 2.8229 | 7.1945 | 7.2483 | 7.2932 |
| (0.125, 0.25, −0.333) | 2.5477 | 2.7521 | 2.8224 | 7.1845 | 7.2425 | 7.3444 |
| (0.25, 0.5, 0.333) | 2.5251 | 2.7359 | 2.8055 | 7.1733 | 7.2470 | 7.2903 |
| (0, 0.125, 0.333) | 2.5216 | 2.7522 | 2.8217 | 7.1951 | 7.2500 | 7.3751 |
| (0, 0, 0.5) | 2.4967 | 2.7691 | 2.8201 | 7.2343 | 7.2578 | 7.3660 |
| (0.25, 0.375, 0.333) | 2.5167 | 2.7520 | 2.8177 | 7.1880 | 7.2460 | 7.3074 |
| (0.125, 0.375, 0.167) | 2.5570 | 2.7573 | 2.8176 | 7.1792 | 7.2380 | 7.3639 |
| (0.125, 0.5, 0.167) | 2.5634 | 2.7627 | 2.8166 | 7.1917 | 7.2461 | 7.3332 |
| (0.125, 0.375, −0.333) | 2.5605 | 2.7587 | 2.8143 | 7.1891 | 7.2420 | 7.3183 |
| (0.25, 0.5, 0.5) | 2.5506 | 2.7431 | 2.8142 | 7.1892 | 7.2454 | 7.2732 |
| (0.125, 0.25, 0.333) | 2.4975 | 2.7577 | 2.8139 | 7.2009 | 7.2427 | 7.3458 |
| (0, 0.125, 0.5) | 2.4939 | 2.7653 | 2.8127 | 7.2258 | 7.2540 | 7.3452 |
| (0.125, 0.25, 0.5) | 2.5160 | 2.7600 | 2.8125 | 7.2149 | 7.2458 | 7.3221 |
| (0.125, 0.5, −0.333) | 2.5693 | 2.7627 | 2.8108 | 7.2015 | 7.2418 | 7.2927 |
| (0.25, −0.375, 0.5) | 2.5541 | 2.7392 | 2.8105 | 7.1892 | 7.2400 | 7.2687 |
| (0, 0.25, 0.333) | 2.5340 | 2.7537 | 2.8074 | 7.1881 | 7.2469 | 7.3439 |
| (0.125, 0.5, 0.333) | 2.5266 | 2.7417 | 2.7917 | 7.1903 | 7.2448 | 7.2900 |
| (0.125, 0.375, 0.333) | 2.5165 | 2.7488 | 2.8000 | 7.1914 | 7.2430 | 7.3140 |
| (0, 0.5, 0.5) | 2.5272 | 2.7435 | 2.7748 | 7.1928 | 7.2455 | 7.2799 |
| (0, 0.375, 0.333) | 2.5474 | 2.7544 | 2.7958 | 7.1934 | 7.2431 | 7.3111 |
| (0.125, 0.5, 0.5) | 2.5373 | 2.7420 | 2.7879 | 7.1950 | 7.2437 | 7.2753 |
| (0, 0.375, 0.5) | 2.5201 | 2.7473 | 2.7808 | 7.1959 | 7.2476 | 7.2890 |
| (0.125, 0.375, 0.5) | 2.5279 | 2.7495 | 2.7976 | 7.2005 | 7.2453 | 7.2930 |
| (0, 0.25, 0.5) | 2.4969 | 2.7563 | 2.7960 | 7.2075 | 7.2511 | 7.3132 |
| (0, 0.5, 0.333) | 2.5523 | 2.7541 | 2.7922 | 7.1997 | 7.2411 | 7.2959 |

BoltzTraP2 returned 2.8551 eV for the valence band's top and 7.1405 eV for the conduction band's bottom. Their difference is a gap of 4.285 eV, against 3.283 eV in the run that relaxed the cell, which had rVV10 and other settings, and no Hubbard term. The gap is left as it is, with no hybrid's correction.

A series can swing between its points, so 40 further k-points beside the edges were calculated and kept out of the fit:

| k | V1 calculated | V1 fitted | C1 calculated | C1 fitted |
| --- | --- | --- | --- | --- |
| (0.254, −0.384, −0.174) | 2.8473 | 2.8474 | 7.1992 | 7.1993 |
| (0.23, −0.382, −0.148) | 2.8459 | 2.8460 | 7.1962 | 7.1956 |
| (0.238, −0.351, −0.214) | 2.8448 | 2.8448 | 7.2040 | 7.2049 |
| (0.199, −0.331, −0.129) | 2.8426 | 2.8426 | 7.1925 | 7.1916 |
| (0.379, 0.116, −0.174) | 2.8128 | 2.8129 | 7.1454 | 7.1455 |
| (0.355, 0.119, −0.148) | 2.8120 | 2.8121 | 7.1456 | 7.1455 |
| (0.363, 0.149, −0.214) | 2.8121 | 2.8122 | 7.1472 | 7.1477 |
| (0.324, 0.169, −0.129) | 2.8111 | 2.8112 | 7.1461 | 7.1461 |
| (0.379, −0.384, 0.159) | 2.8154 | 2.8154 | 7.1473 | 7.1473 |
| (0.355, −0.382, 0.185) | 2.8130 | 2.8129 | 7.1489 | 7.1489 |
| (0.363, −0.351, 0.12) | 2.8177 | 2.8178 | 7.1507 | 7.1507 |
| (0.324, −0.331, 0.205) | 2.8100 | 2.8101 | 7.1522 | 7.1521 |
| (0.379, −0.384, −0.341) | 2.8500 | 2.8500 | 7.2132 | 7.2144 |
| (0.355, −0.382, −0.315) | 2.8502 | 2.8502 | 7.2181 | 7.2171 |
| (0.363, −0.351, −0.38) | 2.8459 | 2.8459 | 7.2132 | 7.2140 |
| (0.324, −0.331, −0.295) | 2.8494 | 2.8494 | 7.2215 | 7.2197 |
| (0.379, −0.384, −0.174) | 2.8492 | 2.8492 | 7.1951 | 7.1951 |
| (0.355, −0.382, −0.148) | 2.8481 | 2.8481 | 7.1912 | 7.1912 |
| (0.363, −0.351, −0.214) | 2.8527 | 2.8527 | 7.2074 | 7.2084 |
| (0.324, −0.331, −0.129) | 2.8479 | 2.8478 | 7.1904 | 7.1906 |
| (−0.496, −0.009, −0.007) | 2.8283 | 2.8283 | 7.1481 | 7.1481 |
| (0.48, −0.007, 0.019) | 2.8283 | 2.8282 | 7.1482 | 7.1482 |
| (0.488, 0.024, −0.047) | 2.8272 | 2.8272 | 7.1478 | 7.1478 |
| (0.449, 0.044, 0.038) | 2.8290 | 2.8290 | 7.1525 | 7.1525 |
| (−0.496, 0.116, 0.326) | 2.8497 | 2.8497 | 7.2007 | 7.2002 |
| (0.48, 0.119, 0.352) | 2.8498 | 2.8498 | 7.2022 | 7.2031 |
| (0.488, 0.149, 0.286) | 2.8507 | 2.8507 | 7.2121 | 7.2102 |
| (0.449, 0.169, 0.371) | 2.8502 | 2.8502 | 7.2132 | 7.2168 |
| (−0.496, 0.116, −0.174) | 2.8194 | 2.8193 | 7.1454 | 7.1453 |
| (0.48, 0.119, −0.148) | 2.8182 | 2.8182 | 7.1440 | 7.1439 |
| (0.488, 0.149, −0.214) | 2.8160 | 2.8161 | 7.1439 | 7.1443 |
| (0.449, 0.169, −0.129) | 2.8146 | 2.8146 | 7.1424 | 7.1424 |
| (−0.496, 0.241, 0.326) | 2.8539 | 2.8538 | 7.2282 | 7.2270 |
| (0.48, 0.244, 0.352) | 2.8526 | 2.8525 | 7.2222 | 7.2252 |
| (0.488, 0.274, 0.286) | 2.8528 | 2.8529 | 7.2264 | 7.2235 |
| (0.449, 0.294, 0.371) | 2.8499 | 2.8499 | 7.2109 | 7.2142 |
| (−0.496, 0.241, −0.174) | 2.8128 | 2.8129 | 7.1404 | 7.1406 |
| (0.48, 0.244, −0.148) | 2.8134 | 2.8134 | 7.1410 | 7.1411 |
| (0.488, 0.274, −0.214) | 2.8127 | 2.8127 | 7.1410 | 7.1415 |
| (0.449, 0.294, −0.129) | 2.8151 | 2.8152 | 7.1428 | 7.1427 |

Over all the bands, weighted by how near each level is to its edge, the root mean square miss is 1.0 meV. The series overshoots the calculated edges by 1 meV at most.

### Valleys and band edges

A valley is a minimum of a band's distance from the gap. Minima with a barrier of under 15 meV between them count as one valley, which is placed at a point of symmetry if it holds one, and its depth is that of its lowest point. These lie within 0.3 eV of their edge. Copies are those that symmetry makes, less any that are joined in that way, and more copies or bands hold more carriers at the same energy. Each band here holds one electron to a cell, since the two spins are counted apart.

| Carriers | k | Depth (eV) | Copies | Bands |
| --- | --- | --- | --- | --- |
| holes | (0.5, 0.5, 0.5) | 0.000 | 1 | 1 |
| holes | (0, 0.5, 0) | 0.068 | 1 | 1 |
| holes | (0, 0.5, 0) | 0.253 | 1 | 1 |
| electrons | (0.5, 0.5, 0) | 0.000 | 1 | 1 |
| electrons | (0.5, −0.25, 0.292) | 0.066 | 2 | 1 |
| electrons | (0, 0.5, 0.5) | 0.126 | 1 | 1 |
| electrons | (0, 0, 0) | 0.168 | 1 | 1 |
| electrons | (0, 0, 0) | 0.219 | 1 | 1 |
| electrons | (−0.333, −0.167, −0.375) | 0.230 | 2 | 1 |
| electrons | (0, 0.5, 0) | 0.236 | 1 | 1 |
| electrons | (0, 0, 0) | 0.256 | 1 | 1 |

The highest valence band is 0.08 eV wide among the calculated points, and the lowest conduction band 0.09 eV.

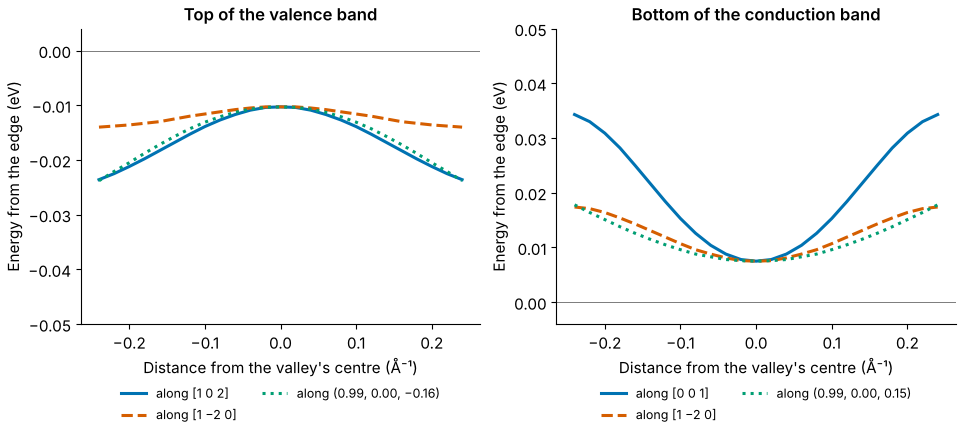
The interpolated bands of K3CrB2O6 (S4) near each edge, in r²SCAN+U, along the three principal axes of that side's conductivity. Thick lines are the band at the edge, and thin ones any of the next three that come into view. The two panels have their own scales.

The band at the holes' edge, in eV from that edge, through k = (0.5, 0.5, 0.5):

| Distance (Å⁻¹) | Along [1 0 2] | Along [1 −2 0] | Along (0.99, 0.00, −0.16) |
| --- | --- | --- | --- |
| −0.24 | −0.0236 | −0.0140 | −0.0238 |
| −0.22 | −0.0225 | −0.0138 | −0.0221 |
| −0.20 | −0.0212 | −0.0136 | −0.0205 |
| −0.18 | −0.0198 | −0.0133 | −0.0188 |
| −0.16 | −0.0183 | −0.0130 | −0.0172 |
| −0.14 | −0.0168 | −0.0125 | −0.0157 |
| −0.12 | −0.0153 | −0.0120 | −0.0143 |
| −0.10 | −0.0139 | −0.0116 | −0.0131 |
| −0.08 | −0.0127 | −0.0112 | −0.0121 |
| −0.06 | −0.0117 | −0.0108 | −0.0113 |
| −0.04 | −0.0109 | −0.0105 | −0.0107 |
| −0.02 | −0.0104 | −0.0103 | −0.0104 |
| 0.00 | −0.0103 | −0.0103 | −0.0103 |
| 0.02 | −0.0104 | −0.0103 | −0.0104 |
| 0.04 | −0.0109 | −0.0105 | −0.0107 |
| 0.06 | −0.0117 | −0.0108 | −0.0113 |
| 0.08 | −0.0127 | −0.0112 | −0.0121 |
| 0.10 | −0.0139 | −0.0116 | −0.0131 |
| 0.12 | −0.0153 | −0.0120 | −0.0143 |
| 0.14 | −0.0168 | −0.0125 | −0.0157 |
| 0.16 | −0.0183 | −0.0130 | −0.0172 |
| 0.18 | −0.0198 | −0.0133 | −0.0188 |
| 0.20 | −0.0212 | −0.0136 | −0.0205 |
| 0.22 | −0.0225 | −0.0138 | −0.0221 |
| 0.24 | −0.0236 | −0.0140 | −0.0238 |

Its rise is its mean move away from the gap at ±0.04 Å⁻¹, and a parabola has m/mₑ = 3.81 eV Å² × k² over that rise. These masses are the fitted series' at this one point, and the next section's average over all the warm carriers. A rise that is smaller than the fit's miss of 1.0 meV gives only a rough one.

| Along | Rise (meV) | Mass (mₑ) |
| --- | --- | --- |
| [1 0 2] | 0.60 | 10 |
| [1 −2 0] | 0.20 | flat |
| (0.99, 0.00, −0.16) | 0.40 | 15 |

The band at the electrons' edge, in eV from that edge, through k = (0.5, 0.5, 0):

| Distance (Å⁻¹) | Along [0 0 1] | Along [1 −2 0] | Along (0.99, 0.00, 0.15) |
| --- | --- | --- | --- |
| −0.24 | 0.0343 | 0.0174 | 0.0178 |
| −0.22 | 0.0330 | 0.0171 | 0.0164 |
| −0.20 | 0.0309 | 0.0164 | 0.0151 |
| −0.18 | 0.0282 | 0.0154 | 0.0138 |
| −0.16 | 0.0250 | 0.0143 | 0.0126 |
| −0.14 | 0.0217 | 0.0131 | 0.0115 |
| −0.12 | 0.0184 | 0.0119 | 0.0105 |
| −0.10 | 0.0153 | 0.0107 | 0.0096 |
| −0.08 | 0.0126 | 0.0096 | 0.0088 |
| −0.06 | 0.0104 | 0.0088 | 0.0083 |
| −0.04 | 0.0088 | 0.0081 | 0.0078 |
| −0.02 | 0.0078 | 0.0076 | 0.0076 |
| 0.00 | 0.0075 | 0.0075 | 0.0075 |
| 0.02 | 0.0078 | 0.0076 | 0.0076 |
| 0.04 | 0.0088 | 0.0081 | 0.0078 |
| 0.06 | 0.0104 | 0.0088 | 0.0083 |
| 0.08 | 0.0126 | 0.0096 | 0.0088 |
| 0.10 | 0.0153 | 0.0107 | 0.0096 |
| 0.12 | 0.0184 | 0.0119 | 0.0105 |
| 0.14 | 0.0217 | 0.0131 | 0.0115 |
| 0.16 | 0.0250 | 0.0143 | 0.0126 |
| 0.18 | 0.0282 | 0.0154 | 0.0138 |
| 0.20 | 0.0309 | 0.0164 | 0.0151 |
| 0.22 | 0.0330 | 0.0171 | 0.0164 |
| 0.24 | 0.0343 | 0.0174 | 0.0178 |

Its rises and masses are found in the same way. A rise that is smaller than the fit's miss gives only a rough mass.

| Along | Rise (meV) | Mass (mₑ) |
| --- | --- | --- |
| [0 0 1] | 1.30 | 4.7 |
| [1 −2 0] | 0.60 | 10 |
| (0.99, 0.00, 0.15) | 0.30 | 20 |

### Effective masses

The mass that counts for conduction averages over every valley and band that the carriers occupy. With one time τ between collisions, σ = ne²τ/m, so the calculated σ/τ and n give the tensor 1/m without any knowledge of τ.

For holes at 300 K, BoltzTraP2 returned these densities and conductivities, with σ/τ in 10¹⁶ S/(m s):

| Fermi level into the band (eV) | Holes per cm³ | xx | xy | xz | yy | yz | zz |
| --- | --- | --- | --- | --- | --- | --- | --- |
| −0.300 | 1.05×10¹⁶ | 0.0004 | 0.0000 | 0.0002 | 0.0005 | 0.0000 | 0.0013 |
| −0.280 | 2.28×10¹⁶ | 0.0008 | 0.0000 | 0.0003 | 0.0011 | 0.0000 | 0.0029 |
| −0.260 | 4.94×10¹⁶ | 0.0018 | 0.0000 | 0.0007 | 0.0024 | 0.0000 | 0.0062 |
| −0.240 | 1.07×10¹⁷ | 0.0038 | 0.0000 | 0.0016 | 0.0052 | 0.0000 | 0.0134 |
| −0.220 | 2.32×10¹⁷ | 0.0082 | 0.0000 | 0.0034 | 0.0113 | 0.0000 | 0.0291 |
| −0.200 | 5.03×10¹⁷ | 0.0179 | 0.0000 | 0.0074 | 0.0245 | 0.0000 | 0.0630 |
| −0.180 | 1.09×10¹⁸ | 0.0387 | 0.0000 | 0.0161 | 0.0532 | 0.0000 | 0.1366 |
| −0.160 | 2.36×10¹⁸ | 0.0839 | 0.0000 | 0.0349 | 0.1152 | 0.0000 | 0.2958 |
| −0.140 | 5.12×10¹⁸ | 0.1815 | 0.0000 | 0.0756 | 0.2493 | 0.0000 | 0.6401 |
| −0.120 | 1.11×10¹⁹ | 0.3919 | 0.0000 | 0.1632 | 0.5384 | 0.0000 | 1.3825 |
| −0.100 | 2.39×10¹⁹ | 0.8420 | 0.0000 | 0.3510 | 1.1578 | 0.0000 | 2.9731 |
| −0.080 | 5.13×10¹⁹ | 1.7915 | 0.0000 | 0.7482 | 2.4679 | 0.0000 | 6.3360 |

Between those rows, the 1.0×10¹⁷ holes per cm³ of a net doping of 10¹⁷ have this σ/τ, in the same unit:

```
    0.003552     0.000000     0.001478
    0.000000     0.004876     0.000000
    0.001478     0.000000     0.012523
```

Dividing by ne²/mₑ = 0.2818, also in that unit, gives 1/m in 1/mₑ:

```
    0.01260     0.00000     0.00524
    0.00000     0.01730     0.00000
    0.00524     0.00000     0.04444
```

Its principal masses are 22 along [−1 0 −2], over 30 along [−1 2 0] and over 30 along (0.99, 0.00, −0.16). The conductivity mass of grains side by side is their harmonic mean, 40.4 mₑ, which says only that the band is flat and its carriers are localised. The Fermi level lies 0.242 eV from the edge, inside the gap, where one parabolic band of free electrons would hold 2.18×10¹⁵ per cm³. The density-of-states mass is therefore (1.00×10¹⁷/2.18×10¹⁵)^(2/3) = 12.8 mₑ.

With four different tenths of the k-points left out of the fit, though never the two at the edges, the conductivity mass is 40.51, 40.51, 40.58 and 40.45. Its largest change, 0.23 mₑ, is taken as the error from the sampling.

For electrons at 300 K, BoltzTraP2 returned these densities and conductivities, with σ/τ in 10¹⁶ S/(m s):

| Fermi level into the band (eV) | Electrons per cm³ | xx | xy | xz | yy | yz | zz |
| --- | --- | --- | --- | --- | --- | --- | --- |
| −0.290 | 1.28×10¹⁶ | 0.0008 | 0.0000 | −0.0005 | 0.0014 | 0.0000 | 0.0038 |
| −0.270 | 2.78×10¹⁶ | 0.0017 | 0.0000 | −0.0010 | 0.0031 | 0.0000 | 0.0083 |
| −0.250 | 6.02×10¹⁶ | 0.0036 | 0.0000 | −0.0022 | 0.0066 | 0.0000 | 0.0180 |
| −0.230 | 1.30×10¹⁷ | 0.0078 | 0.0000 | −0.0047 | 0.0144 | 0.0000 | 0.0390 |
| −0.210 | 2.83×10¹⁷ | 0.0169 | 0.0000 | −0.0102 | 0.0312 | 0.0000 | 0.0846 |
| −0.190 | 6.13×10¹⁷ | 0.0366 | 0.0000 | −0.0222 | 0.0675 | 0.0000 | 0.1833 |
| −0.170 | 1.33×10¹⁸ | 0.0792 | 0.0000 | −0.0481 | 0.1463 | 0.0000 | 0.3972 |
| −0.150 | 2.88×10¹⁸ | 0.1715 | 0.0000 | −0.1041 | 0.3168 | 0.0000 | 0.8601 |
| −0.130 | 6.23×10¹⁸ | 0.3710 | 0.0000 | −0.2251 | 0.6852 | 0.0000 | 1.8604 |
| −0.110 | 1.35×10¹⁹ | 0.8004 | 0.0000 | −0.4855 | 1.4787 | 0.0000 | 4.0135 |
| −0.090 | 2.90×10¹⁹ | 1.7172 | 0.0000 | −1.0411 | 3.1743 | 0.0001 | 8.6115 |
| −0.070 | 6.19×10¹⁹ | 3.6416 | 0.0001 | −2.2052 | 6.7403 | 0.0002 | 18.2650 |

Between those rows, the 1.0×10¹⁷ electrons per cm³ of a net doping of 10¹⁷ have this σ/τ, in the same unit:

```
    0.005968     0.000000    -0.003622
    0.000000     0.011019     0.000000
   -0.003622     0.000000     0.029922
```

Dividing by ne²/mₑ = 0.2818, also in that unit, gives 1/m in 1/mₑ:

```
    0.02118     0.00000    -0.01285
    0.00000     0.03910     0.00000
   -0.01285     0.00000     0.10618
```

Its principal masses are 9.3 along [0 0 −1], 26 along [−1 2 0] and over 30 along (0.99, 0.00, 0.15). The conductivity mass of grains side by side is their harmonic mean, 18.0 mₑ. The Fermi level lies 0.237 eV from the edge, inside the gap, where one parabolic band of free electrons would hold 2.63×10¹⁵ per cm³. The density-of-states mass is therefore (1.00×10¹⁷/2.63×10¹⁵)^(2/3) = 11.3 mₑ.

With four different tenths of the k-points left out of the fit, though never the two at the edges, the conductivity mass is 18.04, 18.14, 18.05 and 18.00. Its largest change, 0.12 mₑ, is taken as the error from the sampling. BoltzTraP2's four fits and sums, for both carriers, took 12 s on 4 CPUs (AMD EPYC).

Hotter carriers reach further from the edge, where a band is no longer a parabola and other valleys begin:

| Carriers | T (K) | Lightest | Middle | Heaviest | Conductivity mass | Density-of-states mass |
| --- | --- | --- | --- | --- | --- | --- |
| holes | 300 | 22.1 | over 30 | over 30 | over 30 | 12.8 |
| holes | 600 | over 30 | over 30 | over 30 | over 30 | 9.97 |
| holes | 900 | over 30 | over 30 | over 30 | over 30 | 8.18 |
| electrons | 300 | 9.25 | 25.6 | over 30 | 18.0 | 11.3 |
| electrons | 600 | 16.6 | over 30 | over 30 | over 30 | 9.43 |
| electrons | 900 | 22.9 | over 30 | over 30 | over 30 | 8.18 |

### The undoped crystal

A band holds carriers as N = 2(m kT/2πħ²)^(3/2) levels at its edge would, with m the density-of-states mass above. Heat then excites nᵢ = √(N_c N_v) exp(−E_g/2kT) of each kind. The gap is 4.285 eV, as these bands have it, and is kept at its value for atoms at rest.

| T (K) | N_c (per cm³) | N_v (per cm³) | E_g/2kT | nᵢ (per cm³) | Fermi level above the valence top (eV) |
| --- | --- | --- | --- | --- | --- |
| 300 | 9.53×10²⁰ | 1.15×10²¹ | 82.88 | 1.06×10⁻¹⁵ | 2.145 |
| 600 | 2.06×10²¹ | 2.24×10²¹ | 41.44 | 2150 | 2.145 |
| 900 | 3.05×10²¹ | 3.05×10²¹ | 27.63 | 3.06×10⁹ | 2.143 |

### Limits

A mass's error bar is its largest change when a tenth of the k-points is left out of the fit. That covers the sampling alone, and not the functional or the model. Two of the electrons' bands meet within 0.1 eV of the edge. The series rounds such a crossing, which can move the mass by more than its error bar. Any open shell's filling is the one in which the run settled, and wasn't compared with others. No Boltzmann mobility is given. Moments that heat has disordered would scatter the carriers and change their bands, which this calculation leaves out. Whether the crystal can be doped is a question for its defects.
